# Simulated properties of Yb2Os3S8O24, polymorph S4

The nominal charges in Yb2Os3S8O24 are Yb +2, Os +4, S +4 and O -2. A structure search gave the polymorphs and their orderings their names. “The learned potential” is the interatomic potential of that search. Our DFT code, like VASP, is a plane-wave DFT code. These logs supplement a report on the compound, whose other calculations supply the inputs that aren't derived here.

S4, an ordered state, as partly relaxed in r²SCAN+rVV10 with no U, in fractional coordinates:
P1; a 7.918, b 8.313, c 8.525, α 107.2, β 94.2, γ 104.3
Yb 0.995 0.946 0.020
Yb 0.527 0.495 0.956
Os 0.170 0.741 0.413
Os 0.578 0.045 0.466
Os 0.971 0.397 0.643
S 0.787 0.793 0.320
S 0.338 0.861 0.095
S 0.824 0.596 0.766
S 0.238 0.381 0.226
S 0.744 0.180 0.864
S 0.238 0.150 0.593
S 0.159 0.591 0.585
S 0.752 0.276 0.434
O 0.171 0.968 0.602
O 0.149 0.527 0.225
O 0.600 0.106 0.716
O 0.282 0.947 0.981
O 0.847 0.641 0.955
O 0.868 0.912 0.234
O 0.629 0.521 0.713
O 0.336 0.361 0.088
O 0.913 0.262 0.811
O 0.087 0.197 0.524
O 0.905 0.692 0.362
O 0.507 0.971 0.204
O 0.364 0.147 0.472
O 0.754 0.906 0.482
O 0.408 0.828 0.452
O 0.358 0.690 0.000
O 0.687 0.309 0.989
O 0.346 0.430 0.385
O 0.776 0.044 0.927
O 0.625 0.665 0.225
O 0.091 0.221 0.188
O 0.894 0.767 0.740
O 0.313 0.272 0.759
O 0.189 0.843 0.196
Yb has 7 O at 2.19–2.53 Å; Os has 2 to 5 O at 1.81–2.13 Å; S has 0 to 4 O at 1.44–1.55 Å; Os–S contacts of 2.11–2.30 Å.
By those neighbours, the Yb polyhedra share corners with one another and form isolated groups; the Os polyhedra share corners with one another and form isolated groups; no two S share an anion. All the bonds between cations and anions together form isolated groups and a three-dimensional network.

A calculation below may use another cell or other axes, or relax the structure again.

## Magnetism of Yb2Os3S8O24, polymorph S4

These runs look for the magnetic ground state. They fix a Hubbard U, try several fillings of the open shells, and go on to compare spin orders where there are any to compare.

Starting structure, polymorph S4, from a relaxation in r²SCAN+rVV10 that didn't meet its tolerances
atoms  volume (Å³ an atom)
37     13.863

Our DFT code, linear response in r²SCAN+U, polymorph S4, in a first state, with U in = Os 4.0 eV, Yb 4.0 eV, cell repeated 1×1×1
Crystal: 37 atoms, lattice volume = 512.936 Å³
Yb (atom 32 and its equivalents): n₀ = 13.0188, χ₀ = -0.7591 eV⁻¹, χ = -0.1154 eV⁻¹, U = 7.348 eV
Yb (atom 33 and its equivalents): n₀ = 13.0163, χ₀ = -0.6635 eV⁻¹, χ = -0.1112 eV⁻¹, U = 7.482 eV
Os (atom 34 and its equivalents): n₀ = 6.0822, χ₀ = -0.4279 eV⁻¹, χ = -0.1698 eV⁻¹, U = 3.510 eV
Os (atom 35 and its equivalents): n₀ = 6.2737, χ₀ = -0.4514 eV⁻¹, χ = -0.1554 eV⁻¹, U = 4.079 eV
Os (atom 36 and its equivalents): n₀ = 6.7399, χ₀ = -0.5113 eV⁻¹, χ = -0.1765 eV⁻¹, U = 3.680 eV

Our DFT code, linear response in r²SCAN+U, polymorph S4, in the lowest state of the search below, with U in = Os 3.76 eV, Yb 7.42 eV, cell repeated 1×1×1
Crystal: 37 atoms, lattice volume = 512.936 Å³
Yb (atom 32 and its equivalents): n₀ = 12.9784, χ₀ = -0.0086 eV⁻¹, χ = -0.0084 eV⁻¹, U = 2.239 eV
Yb (atom 33 and its equivalents): n₀ = 12.9780, χ₀ = -0.0085 eV⁻¹, χ = -0.0083 eV⁻¹, U = 2.575 eV
Os (atom 34 and its equivalents): n₀ = 6.0910, χ₀ = -0.4173 eV⁻¹, χ = -0.1689 eV⁻¹, U = 3.487 eV
Os (atom 35 and its equivalents): n₀ = 6.2822, χ₀ = -0.3828 eV⁻¹, χ = -0.1538 eV⁻¹, U = 3.836 eV
Os (atom 36 and its equivalents): n₀ = 6.7472, χ₀ = -0.5218 eV⁻¹, χ = -0.1776 eV⁻¹, U = 3.659 eV



Occupation-matrix control in r²SCAN+U, polymorph S4, Yb with 13 electrons: 12 of 12 starts converged (its two orbital bases give 11 distinct high-spin fillings), and the lowest 10 are listed.

start                                                                                     above lowest (eV an ion)  gap (eV)  moments (μB)
↑ x3 y3 z3 x(y2-z2) y(z2-x2) z(x2-y2) xyz, ↓ x3 y3 z3 x(y2-z2) y(z2-x2) z(x2-y2) xyz      0.0000                    1.07      O |m| 0.00 to 0.30 S |m| 0.00 to 0.25 Yb -0.99,+0.99 Os |m| 0.27 to 0.70
↑ z3 xz2 yz2 z(x2-y2) xyz x(x2-3y2) y(3x2-y2), ↓ z3 xz2 yz2 z(x2-y2) xyz y(3x2-y2)        0.0001                    1.06      O |m| 0.00 to 0.30 S |m| 0.00 to 0.25 Yb +0.99,+0.99 Os |m| 0.27 to 0.70
↑ z3 xz2 yz2 z(x2-y2) xyz x(x2-3y2) y(3x2-y2), ↓ z3 xz2 yz2 z(x2-y2) xyz x(x2-3y2)        0.0001                    1.06      O |m| 0.00 to 0.30 S |m| 0.00 to 0.25 Yb +0.99,+0.99 Os |m| 0.27 to 0.70
↑ x3 y3 z3 x(y2-z2) y(z2-x2) z(x2-y2) xyz, ↓ x3 y3 z3 x(y2-z2) y(z2-x2) xyz               0.0001                    1.06      O |m| 0.00 to 0.30 S |m| 0.00 to 0.25 Yb +0.99,+0.99 Os |m| 0.27 to 0.70
↑ z3 xz2 yz2 z(x2-y2) xyz x(x2-3y2) y(3x2-y2), ↓ z3 xz2 z(x2-y2) xyz x(x2-3y2) y(3x2-y2)  0.0001                    1.06      O |m| 0.00 to 0.30 S |m| 0.00 to 0.25 Yb +0.99,+0.99 Os |m| 0.27 to 0.70
↑ z3 xz2 yz2 z(x2-y2) xyz x(x2-3y2) y(3x2-y2), ↓ z3 yz2 z(x2-y2) xyz x(x2-3y2) y(3x2-y2)  0.0426                    1.06      O |m| 0.00 to 0.30 S |m| 0.00 to 0.25 Yb +1.00,+1.00 Os |m| 0.27 to 0.70
↑ x3 y3 z3 x(y2-z2) y(z2-x2) z(x2-y2) xyz, ↓ x3 y3 z3 y(z2-x2) z(x2-y2) xyz               0.0430                    1.06      O |m| 0.00 to 0.30 S |m| 0.00 to 0.25 Yb +1.00,+1.00 Os |m| 0.27 to 0.70
↑ x3 y3 z3 x(y2-z2) y(z2-x2) z(x2-y2) xyz, ↓ x3 y3 z3 x(y2-z2) z(x2-y2) xyz               0.0577                    1.07      O |m| 0.00 to 0.30 S |m| 0.00 to 0.25 Yb +1.00,+1.00 Os |m| 0.27 to 0.70
↑ x3 y3 z3 x(y2-z2) y(z2-x2) z(x2-y2) xyz, ↓ x3 y3 z3 x(y2-z2) y(z2-x2) z(x2-y2)          0.0627                    1.07      O |m| 0.00 to 0.30 S |m| 0.00 to 0.25 Yb +1.00,+1.00 Os |m| 0.27 to 0.70
↑ x3 y3 z3 x(y2-z2) y(z2-x2) z(x2-y2) xyz, ↓ x3 z3 x(y2-z2) y(z2-x2) z(x2-y2) xyz         0.1656                    1.07      O |m| 0.00 to 0.30 S |m| 0.00 to 0.25 Yb +0.99,+0.99 Os |m| 0.27 to 0.70

Occupation-matrix control in r²SCAN+U, polymorph S4, Os with 4 electrons on one of the cell's three Os ions, over which the whole cell's energy is shared, while the others start as they last ended: 9 of 9 starts converged (the shell has 5 high-spin fillings), and the lowest 9 are listed
start                     above lowest (eV an ion)  gap (eV)  moments (μB)
↑ z2 xz yz xy, ↓ none     0.0000                    1.06      O |m| 0.00 to 0.30 S |m| 0.00 to 0.25 Yb +0.99,+0.99 Os |m| 0.27 to 0.70
↑ xz yz x2-y2 xy, ↓ none  0.0000                    1.07      O |m| 0.00 to 0.30 S |m| 0.00 to 0.25 Yb +0.99,+0.99 Os |m| 0.27 to 0.70
↑ z2 yz x2-y2 xy, ↓ none  0.0000                    1.07      O |m| 0.00 to 0.30 S |m| 0.00 to 0.25 Yb +0.99,+0.99 Os |m| 0.27 to 0.70
↑ z2 xz x2-y2 xy, ↓ none  0.0000                    1.06      O |m| 0.00 to 0.30 S |m| 0.00 to 0.25 Yb +0.99,+0.99 Os |m| 0.27 to 0.70
↑ z2 xz yz x2-y2, ↓ none  0.0000                    1.06      O |m| 0.00 to 0.30 S |m| 0.00 to 0.25 Yb +0.99,+0.99 Os |m| 0.27 to 0.70
↑ xz yz xy, ↓ xy          0.0000                    1.07      O |m| 0.00 to 0.30 S |m| 0.00 to 0.25 Yb +0.99,+0.99 Os |m| 0.27 to 0.70
↑ yz xy, ↓ yz xy          0.0000                    1.06      O |m| 0.00 to 0.30 S |m| 0.00 to 0.25 Yb +0.99,+0.99 Os |m| 0.27 to 0.70
↑ xz yz xy, ↓ yz          0.0001                    1.06      O |m| 0.00 to 0.30 S |m| 0.00 to 0.25 Yb +0.99,+0.99 Os |m| 0.27 to 0.70
↑ xz xy, ↓ xz xy          0.2128                    0.81      O |m| 0.00 to 0.22 S |m| 0.00 to 0.27 Yb +0.99,+0.99 Os |m| 0.12 to 0.38

Occupation-matrix control in r²SCAN+U, polymorph S4, Os with 5 electrons on two of the cell's three Os ions, over which the whole cell's energy is shared, while the others start as they last ended: 5 of 5 starts converged (the shell has 1 high-spin filling), and the lowest 5 are listed
start                        above lowest (eV an ion)  gap (eV)  moments (μB)
↑ xz yz xy, ↓ xz xy          0.0000                    1.06      O |m| 0.00 to 0.30 S |m| 0.00 to 0.25 Yb +0.99,+0.99 Os |m| 0.27 to 0.70
↑ z2 xz yz xy, ↓ xz          0.0001                    1.07      O |m| 0.00 to 0.30 S |m| 0.00 to 0.25 Yb +0.99,+0.99 Os |m| 0.27 to 0.70
↑ xz yz xy, ↓ yz xy          0.0419                    1.07      O |m| 0.00 to 0.30 S |m| 0.00 to 0.22 Yb +0.99,+0.99 Os |m| 0.26 to 0.71
↑ z2 xz yz xy, ↓ xy          0.0421                    1.10      O |m| 0.00 to 0.29 S |m| 0.00 to 0.23 Yb +0.99,+0.99 Os |m| 0.19 to 0.72
↑ z2 xz yz x2-y2 xy, ↓ none  0.3119                    0.67      O |m| 0.00 to 0.38 S |m| 0.00 to 0.34 Yb +0.99,+0.99 Os |m| 0.76 to 0.86

U-ramping in r²SCAN+U, polymorph S4
share of U  E (eV)        gap (eV)
0           -82689.02799  0.014
0.1         -82687.79032  0.014
0.2         -82686.57006  0.015
0.4         -82684.19971  0.017
0.6         -82681.97553  0.065
0.8         -82679.96041  0.616
1           -82678.03912  0.893

The routes to the ground state at that U, polymorph S4. Each is named for its start, which the run is free to leave. The fillings tried have the nominal charge's count of electrons, or one within an electron of it. Where none of them beat the state that the search began with, an element's lowest filling is that state's
route                          E (eV)        gap (eV)  moments (μB)
lowest of all                  -82678.07132  1.066     O |m| 0.00 to 0.30 S +0.00,+0.00,-0.00,+0.00,+0.00,-0.00,-0.24,+0.25 Yb -0.99,+0.99 Os +0.70,-0.27,+0.46
each element's lowest filling  -82678.07114  1.065     O |m| 0.00 to 0.30 S +0.00,+0.00,-0.00,+0.00,+0.00,-0.00,-0.24,+0.25 Yb +0.99,+0.99 Os +0.70,-0.27,+0.46
Our code's search              -82678.03889  0.894     O |m| 0.00 to 0.29 S +0.00,+0.00,+0.00,+0.00,-0.00,-0.00,+0.19,+0.25 Yb -0.99,+0.99 Os +0.80,-0.27,-0.18
U-ramping                      -82678.03912  0.893     O |m| 0.00 to 0.29 S -0.00,-0.00,-0.00,-0.00,+0.00,+0.00,-0.19,-0.25 Yb +0.99,+0.99 Os -0.80,+0.27,+0.18

Unlike fillings after relaxation of the cell and atoms in r²SCAN+U+D4, polymorph S4. The spin orders are calculated on filling 3
state      atoms  volume (Å³ an atom)  space group  E (eV)        gap (eV)  moments (μB)
filling 1  37     14.023               P1           -82681.47142  1.208     O |m| 0.00 to 0.30 S +0.00,+0.00,-0.00,+0.00,+0.00,-0.00,-0.39,+0.30 Yb +0.99,+0.99 Os +0.75,-0.36,+0.60
filling 2  37     14.023               P1           -82681.47143  1.208     O |m| 0.00 to 0.30 S +0.00,+0.00,-0.00,+0.00,+0.00,-0.00,-0.39,+0.30 Yb +0.99,+0.99 Os +0.75,-0.36,+0.60
filling 3  37     14.023               P1           -82681.47146  1.208     O |m| 0.00 to 0.30 S +0.00,+0.00,-0.00,+0.00,+0.00,-0.00,-0.39,+0.30 Yb +0.99,+0.99 Os +0.75,-0.36,+0.60

The primitive cell to which the supercells and wavevectors below refer, and its spins, polymorph S4
a =   8.0225   0.0572   0.0151  (Å; length 8.023)
b =  -1.9333   8.0491   0.0092  (Å; length 8.278)
c =  -0.7527  -2.7675   8.0156  (Å; length 8.513)
element  fractional position   moment (μB)
Yb       0.9933 0.9450 0.0249  +0.99
Yb       0.5253 0.4961 0.9559  +0.99
Os       0.1711 0.7413 0.4067  +0.75
Os       0.5675 0.0389 0.4626  -0.36
Os       0.9676 0.4000 0.6504  +0.60

Collinear spin orders in r²SCAN+U, polymorph S4: the lowest 14 of 38, each against parallel spins in its own supercell (rows of the matrix on the primitive cell)
supercell    spins       above parallel (meV a primitive cell)  gap (eV)
100/020/001  uduudduddu  -124.832                               1.26
100/011/002  uduudduddu  -124.806                               1.26
100/020/001  uuddudduud  -124.647                               1.26
100/020/001  uduududddu  -124.647                               1.26
101/010/002  uddudduudu  -124.600                               1.27
100/011/002  uddduduuud  -124.590                               1.26
100/020/001  uuuudddddu  -124.587                               1.26
200/010/001  uddudduudu  -124.559                               1.27
100/020/001  uddduduuud  -124.464                               1.26
101/010/002  uuududddud  -124.424                               1.27
101/010/002  uududddudu  -124.422                               1.27
101/010/002  ududududud  -124.186                               1.27
100/010/001  uddud       -116.676                               1.22
100/010/001  uuudu       -116.514                               1.22

The order that is called the lowest from here on, polymorph S4
uduudduddu in 100/011/002
It lies 0.026 meV a primitive cell above uduudduddu in 100/020/001, and is taken because a near-tie goes to the earlier supercell in a fixed list, and to parallel spins.

Heisenberg fit, E = −Σ J s·s′ over pairs of unit spins within 7.0 Å, polymorph S4: 38 orders, rms energy 90.564 meV, rms miss of an order that is left out 3.314 meV
pair   distance (Å)  pairs a cell  J (meV)         error (meV)
Os–Os  3.45–3.45     1             -11.818         0.434
Os–Os  3.70–3.70     1             -45.208         0.434
Os–Os  4.11–4.11     1             -5.226          0.404
Os–Os  5.89–5.91     2             0.420           0.305
Os–Os  6.12–6.30     2             -0.899          0.293
Os–Os  6.84–6.96     2             -0.388          0.218
Os–Yb  4.35–4.35     1             0.072           0.376
Os–Yb  4.64–4.75     3             -0.054          0.182
Os–Yb  4.85–4.85     1             -0.109          0.376
Os–Yb  5.15–5.28     3             0.005           0.218
Os–Yb  5.42–5.60     3             -0.043          0.194
Os–Yb  5.63–5.73     2             0.112           0.230
Os–Yb  5.97–5.97     1             not determined
Os–Yb  6.19–6.32     2             not determined
Os–Yb  6.43–6.56     2             not determined
Os–Yb  6.96–6.97     2             not determined
Yb–Yb  4.50–4.50     1             not determined
Yb–Yb  5.71–5.71     1             not determined
Yb–Yb  6.22–6.22     1             not determined
Yb–Yb  6.65–6.65     1             not determined

Our DFT code, HSE06, polymorph S4, the lowest order, run in supercell 100/011/002
Crystal: 74 atoms, lattice volume = 1037.716 Å³
Magnetization: 0.0000 μB (288.0000 up, 288.0000 down)
Absolute magnetization: 12.1823 μB (∫|ρ↑−ρ↓|, with the PAW one-centre terms)
E sigma→0 (E₀):  -165138.895270 eV

Our DFT code, HSE06, polymorph S4, a rival (uddduduuud in 100/011/002), run in supercell 100/011/002
Crystal: 74 atoms, lattice volume = 1037.716 Å³
Magnetization: 0.0000 μB (288.0000 up, 288.0000 down)
Absolute magnetization: 12.1813 μB (∫|ρ↑−ρ↓|, with the PAW one-centre terms)
E sigma→0 (E₀):  -165138.894744 eV

Classical Monte Carlo on the fitted couplings, without anisotropy, polymorph S4. Those that aren't determined keep the damped fit's own values. The order parameter m is the root of the spins' share in their strongest wavevector, and the other columns are the largest cell's. χ is from the net moment's mean square with nothing subtracted, so in a cell with a net moment it grows with the cell
T (K)  m, 320 spins  m, 1080 spins  m, 4000 spins  C (k_B a spin)  χ (μB/T a spin)  net moment / saturation  wavevector
7.55   0.692         0.685          0.681          0.69            0.01             0.012                    0 0.5 0
10     0.660         0.646          0.642          0.61            0.00856          0.012                    0 0.5 0
12.4   0.638         0.610          0.608          0.62            0.00734          0.012                    0 0.5 0
16.4   0.577         0.543          0.536          0.70            0.00577          0.013                    0 0.5 0
20.3   0.476         0.487          0.440          0.60            0.00507          0.013                    0 0.5 0
27     0.346         0.230          0.146          0.63            0.00327          0.012                    0.1 0.4 0
35.8   0.282         0.174          0.103          0.47            0.0027           0.013                    0.1 0.4 0
47.5   0.262         0.152          0.087          0.48            0.0021           0.013                    0.1 0.4 0.125
58.7   0.244         0.146          0.083          0.42            0.00195          0.014                    0 0.5 0.125

Peaks in that Monte Carlo, polymorph S4
spins  peak of m's variance (K)  maximum of smoothed C (K)  its height (k_B a spin)
320    22.88                     2 (the coldest run)        0.75
1080   22.96                     27                         0.74
4000   23.63                     23.4                       0.88
peak of m's variance for 8 sets of couplings drawn from the fit's errors, each cooled through half as many temperatures, 320 spins (K): 16.47, 16.75, 15.79, 26.02, 16.04, 15.53, 20.31, 28.55
their standard deviation (K): 5.12
m at the lowest temperature (2 K), from the smallest cell to the largest: 0.772, 0.768, 0.766
the largest cell's strongest wavevector at the 28 temperatures below the peak: 0 0.5 0 at 28
its highest m there: 0.766

The lowest order after its own relaxation in r²SCAN+U+D4, polymorph S4. A supercell has its own k-mesh, so this energy doesn't compare with the primitive cell's
state         atoms  volume (Å³ an atom)  space group  E (eV)         gap (eV)  moments (μB)
lowest order  74     14.018               P1           -165362.98488  1.293     O |m| 0.00 to 0.31 S |m| 0.00 to 0.34 Yb +0.99,-0.99,-0.99,+0.99 Os +0.82,+0.36,-0.60,-0.82,-0.36,+0.60



Our DFT code, the lowest of the runs with spin–orbit coupling, polymorph S4. Fully relativistic potentials give this energy a zero of its own.
r²SCAN+U gives a shell that isn't half full too little orbital moment, in an f shell by several times, so its orbital and total moments here are unreliable
Magnetization: |M| = 0.0000 μB,  M = (+0.0000, +0.0000, +0.0000) μB
E sigma→0 (E₀):  -165108.331617 eV
--- Hubbard shell moments (per corrected site; Tr N in electrons; μ in μ_B) ---
  shell 0 (Yb): Tr N=12.9810  μ_S=(-0.0003, +0.8967, +0.0001)  μ_L=(-0.0049, +0.5986, -0.0051)  μ=(-0.0053, +1.4953, -0.0049)
  shell 1 (Yb): Tr N=12.9799  μ_S=(+0.0004, -0.8983, -0.0003)  μ_L=(+0.0039, -0.6115, -0.0007)  μ=(+0.0043, -1.5098, -0.0010)
  shell 2 (Os): Tr N=6.0193  μ_S=(+0.0081, +1.4093, -0.0133)  μ_L=(+0.0300, -0.0125, +0.0375)  μ=(+0.0380, +1.3968, +0.0241)
  shell 3 (Os): Tr N=6.2316  μ_S=(+0.0123, +0.5545, -0.0378)  μ_L=(+0.0300, +0.2182, -0.0879)  μ=(+0.0423, +0.7727, -0.1257)
  shell 4 (Os): Tr N=6.6379  μ_S=(+0.0007, -0.8495, +0.0317)  μ_L=(-0.0654, -0.2005, +0.0469)  μ=(-0.0646, -1.0500, +0.0786)
  (the other shells' lines are left out)

Our DFT code, high-frequency dielectric response in HSE06, polymorph S4
The run left the spins that it started with, so it sets no share of exact exchange, and the final method is HSE06+D4.

On the structure relaxed in HSE06+D4, polymorph S4 (74 atoms, P1, 13.766 Å³ an atom). The gaps are between the points of a coarse k-mesh, and so are upper limits
method and order          E (eV)         gap (eV)  net moment (μB)  moments (μB)
HSE06+D4, lowest order    -165152.20807  1.548     0.0              O |m| 0.00 to 0.38 Yb +0.98,-0.98,-0.98,+0.98 Os +0.76,+0.05,-0.19,-0.76,-0.05,+0.19
HSE06+D4, parallel spins  -165152.19737  1.398     8.0              O |m| 0.00 to 0.38 Yb +0.98,+0.98,+0.98,+0.98 Os +0.76,+0.02,-0.09,+0.76,+0.02,-0.09
runs in which some moments turned over or changed size, to under a third, and which so ended in another state than they started in: that relaxation

The lowest order's own cell after that relaxation, and its moments over 0.3 μB, polymorph S4. Some moments turned over or were lost in that relaxation, so this is no longer the lowest order
a =   7.9130  -0.0180   0.0129  (Å; length 7.913)
b =  -2.7010   5.2677   8.0763  (Å; length 10.014)
c =   1.2630 -10.7073   8.0301  (Å; length 13.443)
element  fractional position   moment (μB)
O        0.4032 0.6344 0.8134  +0.38
Yb       0.9956 0.4847 0.5401  +0.98
Yb       0.5260 0.7256 0.2283  -0.98
Os       0.1669 0.5762 0.8378  +0.76
O        0.4032 0.1344 0.3134  -0.38
Yb       0.9956 0.9847 0.0401  -0.98
Yb       0.5260 0.2256 0.7283  +0.98
Os       0.1669 0.0762 0.3378  -0.76

Our DFT code, HSE06+D4, polymorph S4: the lowest order once more, with slower mixing and whole bands filled, since none of the final hybrid runs ended in it. It is on the structure that r²SCAN+U+D4 relaxed, at 500 eV and on a 2×2×1 k-mesh
Crystal: 74 atoms, lattice volume = 1037.356 Å³
Magnetization: 0.0000 μB (288.0000 up, 288.0000 down)
Absolute magnetization: 12.1206 μB (∫|ρ↑−ρ↓|, with the PAW one-centre terms)
E sigma→0 (E₀):  -165151.517498 eV
gap on that mesh (eV): 1.477
element  moment in r²SCAN+U (μB)  in HSE06 (μB)
O        +0.31                    +0.36
S        +0.34                    +0.15
Yb       +0.99                    +0.98
Yb       -0.99                    -0.98
Os       +0.82                    +0.82
Os       +0.36                    +0.22
Os       -0.60                    -0.47
O        -0.31                    -0.36
S        -0.34                    -0.15
Yb       -0.99                    -0.98
Yb       +0.99                    +0.98
Os       -0.82                    -0.82
Os       -0.36                    -0.22
Os       +0.60                    +0.47

### Limits

An order is the lowest only among the collinear ones that were tried, and on the one state of the open shells that they started from. Any temperature is for classical spins with fitted couplings. For an open f shell that isn't half filled, those leave out the shell's large anisotropy, and the temperature is no prediction.

## Charges and bonding of Yb2Os3S8O24 in polymorph S4

It is one ordered structure, in space group P1.

Bader's analysis divides space at the surfaces across which the electron density has no gradient, so that each nucleus has a basin. The basins were found in the density of all electrons, rebuilt from the projector-augmented waves, with the weights of Yu and Trinkle in critic2. The smooth valence density was then added up in them, since a grid can't resolve the cusps at the nuclei.

The cell has 37 atoms, and these vectors in Å, which fix the axes x, y and z and all fractional coordinates: a₁ = (7.9176, -0.0437, 0.0425); a₂ = (-2.0093, 8.0660, -0.0036); a₃ = (-0.6808, -2.7616, 8.0367). The density is that of r²SCAN+rVV10 in VASP at 600 eV, on a 3×3×3 mesh of k-points, and is tabulated on a grid of 120×120×128 points. A Hubbard U − J of 5.7 eV on the f shell of Yb and 1.4 eV on the d shell of Os is added, as calculated in VASP for this composition (for Yb chosen within the range tried to match HSE06's gap; for Os chosen within the range tried to match half of HSE06's gap), and the structure is kept as it was relaxed, without a U and with the relaxation's own spins. That relaxation ended with no gap. The spins are in the lowest collinear order that was found for a cell of 37 atoms, with opposed sublattices.

```
       N       E                     dE             d eps       ncg     rms          rms(c)
DAV:   1    -0.481948872631E+03   -0.48195E+03   -0.93274E-04 14973   0.147E-01    0.229E-01
DAV:   2    -0.481948866567E+03    0.60640E-05   -0.65496E-05  8880   0.689E-02    0.200E-01
DAV:   3    -0.481948862344E+03    0.42229E-05   -0.34770E-05  8268   0.686E-02    0.147E-01
DAV:   4    -0.481948876227E+03   -0.13884E-04   -0.32911E-05  8178   0.749E-02    0.890E-02
DAV:   5    -0.481948866542E+03    0.96854E-05   -0.22220E-05  8034   0.758E-02
   1 F= -.48194887E+03 E0= -.48194886E+03  d E =-.341192E-05  mag=    -2.0000
```

This is critic2's table, with the atoms in order of atomic number. Volumes are in bohr³, each of 0.14818 Å³. The last column has the valence electrons in each basin, and the columns cp, ncp and mult, which label the sites, aren't used. Nor are Pop and Lap, the sums of the whole density and its Laplacian, which the cusps spoil.

```
* Integrated atomic properties
# Integrable properties 1 to 4
# Id   cp   ncp   Name  Z   mult     Volume            Pop             Lap          electrons
  1    1    1      O    8   --   9.83633763E+01  9.26547647E+00 -1.40015312E+00  7.26470605E+00
  2    2    2      O    8   --   9.80516040E+01  9.21392411E+00 -2.53075602E-01  7.20679369E+00
  3    3    3      O    8   --   9.74892579E+01  9.28720436E+00  2.13053938E-02  7.26751430E+00
  4    4    4      O    8   --   1.24773662E+02  9.32544081E+00 -1.76930664E-01  7.34439756E+00
  5    5    5      O    8   --   1.00294599E+02  9.36125378E+00 -1.03126708E+00  7.35518598E+00
  6    6    6      O    8   --   9.33684950E+01  9.36671423E+00 -5.66105749E-01  7.37310779E+00
  7    7    7      O    8   --   1.23955130E+02  9.29099831E+00 -2.06013769E+00  7.32645519E+00
  8    8    8      O    8   --   1.09359316E+02  9.37542284E+00 -1.16625109E-01  7.38173381E+00
  9    9    9      O    8   --   1.05645962E+02  9.25104347E+00  4.98033222E-01  7.28198120E+00
  10   10   10     O    8   --   8.64604727E+01  9.27337550E+00  1.94047580E-01  7.29837515E+00
  11   11   11     O    8   --   9.98752574E+01  9.26492731E+00  3.35038558E-01  7.28177527E+00
  12   12   12     O    8   --   9.84893852E+01  9.27242444E+00 -8.68791315E-02  7.27407862E+00
  13   13   13     O    8   --   8.55361499E+01  9.24062940E+00  3.74822593E-01  7.26874360E+00
  14   14   14     O    8   --   9.57450178E+01  9.20396855E+00 -9.73127457E-01  7.22998909E+00
  15   15   15     O    8   --   8.96757362E+01  8.86800781E+00  3.61000845E-01  6.86467380E+00
  16   16   16     O    8   --   1.19241474E+02  9.47133335E+00 -4.30243097E-01  7.37228712E+00
  17   17   17     O    8   --   1.19554118E+02  9.32707750E+00  6.31458977E-01  7.34992990E+00
  18   18   18     O    8   --   1.14142973E+02  9.24014794E+00  2.71191426E-02  7.27289632E+00
  19   19   19     O    8   --   1.22692073E+02  9.37106093E+00 -5.41475587E-01  7.36530531E+00
  20   20   20     O    8   --   1.00506644E+02  9.40814420E+00 -1.11729962E-01  7.35159114E+00
  21   21   21     O    8   --   1.05510322E+02  9.36698236E+00  1.50079645E-03  7.37059733E+00
  22   22   22     O    8   --   1.07725133E+02  9.33361562E+00 -4.24462901E-01  7.32590958E+00
  23   23   23     O    8   --   1.07185568E+02  9.35035718E+00  8.07212484E-02  7.36634672E+00
  24   24   24     O    8   --   8.62561049E+01  9.32175782E+00 -1.55312045E+00  7.31721527E+00
  25   25   25     S    16  --   2.42847701E+01  1.20954347E+01  6.10968054E-01  2.09281116E+00
  26   26   26     S    16  --   2.64506308E+01  1.19282470E+01  1.11663811E-01  2.15648646E+00
  27   27   27     S    16  --   4.89776074E+01  1.31907521E+01  1.02063786E+00  3.33627768E+00
  28   28   28     S    16  --   2.54644879E+01  1.18742903E+01  1.03979910E+00  2.11309388E+00
  29   29   29     S    16  --   2.62196975E+01  1.17424470E+01  5.55375669E-01  2.13202210E+00
  30   30   30     S    16  --   2.51016797E+01  1.20718591E+01  1.41637774E+00  2.12180694E+00
  31   31   31     S    16  --   1.57887113E+02  1.74556479E+01  3.93975119E+00  6.14365028E+00
  32   32   32     S    16  --   1.74082848E+02  1.60065619E+01 -1.06712685E-01  6.16910250E+00
  33   33   33     Yb   70  --   8.99634741E+01  6.29779204E+01  1.39817849E-02  2.16758223E+01
  34   34   34     Yb   70  --   8.73654793E+01  6.48297082E+01  1.43501122E+00  2.16520547E+01
  35   35   35     Os   76  --   8.44714531E+01  7.27638454E+01 -3.44512817E+00  1.41057683E+01
  36   36   36     Os   76  --   8.62301384E+01  6.92194356E+01  8.74930329E-01  1.42488322E+01
  37   37   37     Os   76  --   1.15067458E+02  6.90256196E+01 -2.66370674E-01  1.49406801E+01
------------------------------------------------------------------------------------------------
  Sum                            3.46146467E+03  6.68233057E+02  2.92887936E-12  2.87999998E+02
```

critic2 took 6.2 s, reading the grids included, with 16 threads (Intel(R) Xeon(R) Processor).

The basins hold 288.000 of the cell's 288 valence electrons, and fill 512.94 of its 512.94 Å³. An atom's charge is the valence count that the calculation gives it, less the electrons N in its basin. Its radius is that of a sphere of the basin's volume.

The moments are sums of VASP's spin density in soft-edged spheres round the atoms, as large as can be without overlapping (radii O 0.65 Å, Yb 1.00 Å, Os 0.82 Å). They miss the spin between the spheres, so they can lie below VASP's projected moments.

| Site | Atoms | Fractional position | Valence | N | Charge (e) | Volume (Å³) | Radius (Å) | Moment in a sphere (μB) |
| --- | --- | --- | --- | --- | --- | --- | --- | --- |
| Yb1 | 1 | 0.995 0.946 0.020 | 24 | 21.676 | +2.324 | 13.33 | 1.47 | +0.99 |
| Yb2 | 1 | 0.527 0.495 0.956 | 24 | 21.652 | +2.348 | 12.95 | 1.46 | -0.99 |
| Os1 | 1 | 0.170 0.741 0.413 | 16 | 14.106 | +1.894 | 12.52 | 1.44 | -0.73 |
| Os2 | 1 | 0.578 0.045 0.466 | 16 | 14.249 | +1.751 | 12.78 | 1.45 | +0.02 |
| Os3 | 1 | 0.971 0.397 0.643 | 16 | 14.941 | +1.059 | 17.05 | 1.60 | 0.00 |
| S1 | 1 | 0.787 0.793 0.320 | 6 | 2.093 | +3.907 | 3.60 | 0.95 | 0.00 |
| S2 | 1 | 0.338 0.861 0.095 | 6 | 2.156 | +3.844 | 3.92 | 0.98 | 0.00 |
| S3 | 1 | 0.824 0.596 0.766 | 6 | 3.336 | +2.664 | 7.26 | 1.20 | 0.00 |
| S4 | 1 | 0.238 0.381 0.226 | 6 | 2.113 | +3.887 | 3.77 | 0.97 | 0.00 |
| S5 | 1 | 0.744 0.180 0.864 | 6 | 2.132 | +3.868 | 3.89 | 0.98 | 0.00 |
| S6 | 1 | 0.238 0.150 0.593 | 6 | 2.122 | +3.878 | 3.72 | 0.96 | 0.00 |
| S7 | 1 | 0.159 0.591 0.585 | 6 | 6.144 | -0.144 | 23.40 | 1.77 | -0.01 |
| S8 | 1 | 0.752 0.276 0.434 | 6 | 6.169 | -0.169 | 25.80 | 1.83 | -0.03 |
| O1 | 1 | 0.171 0.968 0.602 | 6 | 7.265 | -1.265 | 14.58 | 1.52 | -0.01 |
| O2 | 1 | 0.149 0.527 0.225 | 6 | 7.207 | -1.207 | 14.53 | 1.51 | -0.03 |
| O3 | 1 | 0.600 0.106 0.716 | 6 | 7.268 | -1.268 | 14.45 | 1.51 | 0.00 |
| O4 | 1 | 0.282 0.947 0.981 | 6 | 7.344 | -1.344 | 18.49 | 1.64 | 0.00 |
| O5 | 1 | 0.847 0.641 0.955 | 6 | 7.355 | -1.355 | 14.86 | 1.53 | 0.00 |
| O6 | 1 | 0.868 0.912 0.234 | 6 | 7.373 | -1.373 | 13.84 | 1.49 | 0.00 |
| O7 | 1 | 0.629 0.521 0.713 | 6 | 7.327 | -1.327 | 18.37 | 1.64 | 0.00 |
| O8 | 1 | 0.336 0.361 0.088 | 6 | 7.382 | -1.382 | 16.21 | 1.57 | -0.01 |
| O9 | 1 | 0.913 0.262 0.811 | 6 | 7.282 | -1.282 | 15.66 | 1.55 | 0.00 |
| O10 | 1 | 0.087 0.197 0.524 | 6 | 7.298 | -1.298 | 12.81 | 1.45 | 0.00 |
| O11 | 1 | 0.905 0.692 0.362 | 6 | 7.282 | -1.282 | 14.80 | 1.52 | -0.04 |
| O12 | 1 | 0.507 0.971 0.204 | 6 | 7.274 | -1.274 | 14.59 | 1.52 | 0.00 |
| O13 | 1 | 0.364 0.147 0.472 | 6 | 7.269 | -1.269 | 12.68 | 1.45 | 0.00 |
| O14 | 1 | 0.754 0.906 0.482 | 6 | 7.230 | -1.230 | 14.19 | 1.50 | 0.00 |
| O15 | 1 | 0.408 0.828 0.452 | 6 | 6.865 | -0.865 | 13.29 | 1.47 | -0.25 |
| O16 | 1 | 0.358 0.690 0.000 | 6 | 7.372 | -1.372 | 17.67 | 1.62 | 0.00 |
| O17 | 1 | 0.687 0.309 0.989 | 6 | 7.350 | -1.350 | 17.72 | 1.62 | 0.00 |
| O18 | 1 | 0.346 0.430 0.385 | 6 | 7.273 | -1.273 | 16.91 | 1.59 | -0.01 |
| O19 | 1 | 0.776 0.044 0.927 | 6 | 7.365 | -1.365 | 18.18 | 1.63 | 0.00 |
| O20 | 1 | 0.625 0.665 0.225 | 6 | 7.352 | -1.352 | 14.89 | 1.53 | 0.00 |
| O21 | 1 | 0.091 0.221 0.188 | 6 | 7.371 | -1.371 | 15.63 | 1.55 | 0.00 |
| O22 | 1 | 0.894 0.767 0.740 | 6 | 7.326 | -1.326 | 15.96 | 1.56 | 0.00 |
| O23 | 1 | 0.313 0.272 0.759 | 6 | 7.366 | -1.366 | 15.88 | 1.56 | 0.00 |
| O24 | 1 | 0.189 0.843 0.196 | 6 | 7.317 | -1.317 | 12.78 | 1.45 | -0.01 |

For an error bar the charges were found again in r²SCAN+U with lighter settings: 500 eV, a 2×2×1 mesh, a grid of 96×100×108 points and no rVV10.

```
* Integrated atomic properties
# Integrable properties 1 to 4
# Id   cp   ncp   Name  Z   mult     Volume            Pop             Lap          electrons
  1    1    1      O    8   --   9.84248496E+01  9.25105589E+00  1.61894475E-01  7.25893337E+00
  2    2    2      O    8   --   9.80244441E+01  9.14579562E+00 -2.26979738E-01  7.20173199E+00
  3    3    3      O    8   --   9.73690454E+01  9.19226906E+00 -4.08103330E-02  7.26111374E+00
  4    4    4      O    8   --   1.24826737E+02  9.40206003E+00 -2.36326989E-01  7.33698815E+00
  5    5    5      O    8   --   1.00364658E+02  9.39420010E+00 -1.37971068E-01  7.34937917E+00
  6    6    6      O    8   --   9.33598022E+01  9.36152811E+00  7.79244352E-01  7.36590385E+00
  7    7    7      O    8   --   1.23529314E+02  9.32771494E+00  8.23959378E-01  7.31614653E+00
  8    8    8      O    8   --   1.09228219E+02  9.34995703E+00 -2.38285640E-01  7.37406803E+00
  9    9    9      O    8   --   1.05681557E+02  9.20886541E+00 -1.24041377E-01  7.27515718E+00
  10   10   10     O    8   --   8.61954722E+01  9.22230700E+00  1.63361606E-02  7.28831312E+00
  11   11   11     O    8   --   9.95795353E+01  9.38054049E+00 -6.77061207E-01  7.27185216E+00
  12   12   12     O    8   --   9.83656804E+01  9.33923504E+00  7.08608969E-01  7.26595873E+00
  13   13   13     O    8   --   8.53505342E+01  9.32427398E+00  9.26459579E-01  7.25991319E+00
  14   14   14     O    8   --   9.57828576E+01  9.17326074E+00  8.77836558E-01  7.22318759E+00
  15   15   15     O    8   --   8.92823529E+01  8.92167006E+00  3.17763146E-01  6.85842891E+00
  16   16   16     O    8   --   1.19394553E+02  9.38910888E+00  4.96995958E-01  7.36520918E+00
  17   17   17     O    8   --   1.19643174E+02  9.52493428E+00 -4.45954591E-02  7.34219033E+00
  18   18   18     O    8   --   1.14056898E+02  9.26229270E+00 -1.05836502E+00  7.26274146E+00
  19   19   19     O    8   --   1.22607244E+02  9.31761320E+00 -2.94891588E-01  7.35713312E+00
  20   20   20     O    8   --   1.00198633E+02  9.32429522E+00 -3.22422895E-01  7.34080733E+00
  21   21   21     O    8   --   1.05365337E+02  9.34821451E+00  6.16031144E-01  7.36127346E+00
  22   22   22     O    8   --   1.07978876E+02  9.37739636E+00  6.44245504E-02  7.31956131E+00
  23   23   23     O    8   --   1.07044053E+02  9.48043344E+00  1.50114717E-02  7.35848921E+00
  24   24   24     O    8   --   8.61392693E+01  9.37413897E+00  2.33393836E-01  7.31046827E+00
  25   25   25     S    16  --   2.46382223E+01  1.14150511E+01  5.36421900E-02  2.12651295E+00
  26   26   26     S    16  --   2.67788503E+01  1.19346167E+01 -5.76090763E-01  2.18815116E+00
  27   27   27     S    16  --   4.92322074E+01  1.30441541E+01  7.80433517E-01  3.36059534E+00
  28   28   28     S    16  --   2.58845100E+01  1.19943639E+01  7.38641459E-01  2.14644514E+00
  29   29   29     S    16  --   2.65500966E+01  1.16843346E+01  7.22027247E-02  2.16197511E+00
  30   30   30     S    16  --   2.54644372E+01  1.41733932E+01  8.88476440E-01  2.15604004E+00
  31   31   31     S    16  --   1.58087734E+02  1.75245152E+01 -1.07196744E+00  6.14422691E+00
  32   32   32     S    16  --   1.73888225E+02  1.58679434E+01  2.84825507E-01  6.16662863E+00
  33   33   33     Yb   70  --   9.00314188E+01  6.13983223E+01  4.54662635E-01  2.16739738E+01
  34   34   34     Yb   70  --   8.74049077E+01  6.13023531E+01 -2.07249675E+00  2.16507819E+01
  35   35   35     Os   76  --   8.45410078E+01  6.86619839E+01 -3.80488270E-01  1.41057834E+01
  36   36   36     Os   76  --   8.62985274E+01  6.81036983E+01 -2.22881092E+00  1.42532811E+01
  37   37   37     Os   76  --   1.14871427E+02  6.82231867E+01  4.20761420E-01  1.49406546E+01
------------------------------------------------------------------------------------------------
  Sum                            3.46146467E+03  6.58721078E+02 -3.07875947E-12  2.87999999E+02
```

critic2 took 3.5 s, reading the grids included, with 16 threads (Intel(R) Xeon(R) Processor @ 2.80GHz).

Then they were found with those settings in the hybrid HSE06, with no U.

```
       N       E                     dE             d eps       ncg     rms          rms(c)
DAV:   1    -0.313012023723E+03   -0.31301E+03   -0.45957E+00  3636   0.284E+01    0.256E+01
DAV:   2    -0.313128954379E+03   -0.11693E+00   -0.10163E+00  4168   0.584E+00    0.260E+01
DAV:   3    -0.313146048310E+03   -0.17094E-01   -0.21857E-01  4740   0.230E+00    0.212E+01
DAV:   4    -0.313143650520E+03    0.23978E-02   -0.16028E-02  3888   0.106E+00    0.156E+01
DAV:   5    -0.313141496557E+03    0.21540E-02   -0.52647E-03  2660   0.508E-01    0.118E+01
DAV:   6    -0.313140564903E+03    0.93165E-03   -0.35698E-03  2276   0.359E-01    0.882E+00
DAV:   7    -0.313140162645E+03    0.40226E-03   -0.13783E-03  1600   0.319E-01    0.658E+00
DAV:   8    -0.313140009784E+03    0.15286E-03   -0.11406E-03  1484   0.301E-01    0.490E+00
DAV:   9    -0.313140000675E+03    0.91086E-05   -0.11324E-03  1520   0.282E-01    0.364E+00
DAV:  10    -0.313140045314E+03   -0.44639E-04   -0.84631E-04  1428   0.262E-01    0.268E+00
DAV:  11    -0.313140107505E+03   -0.62191E-04   -0.66430E-04  1404   0.253E-01    0.198E+00
DAV:  12    -0.313140172289E+03   -0.64784E-04   -0.53983E-04  1396   0.228E-01    0.145E+00
DAV:  13    -0.313140233022E+03   -0.60733E-04   -0.43877E-04  1344   0.221E-01    0.106E+00
DAV:  14    -0.313140285525E+03   -0.52503E-04   -0.34975E-04  1344   0.217E-01
   1 F= -.31314029E+03 E0= -.31314029E+03  d E =-.353213E-12  mag=    -2.0000
```

```
* Integrated atomic properties
# Integrable properties 1 to 4
# Id   cp   ncp   Name  Z   mult     Volume            Pop             Lap          electrons
  1    1    1      O    8   --   9.84841500E+01  9.25822840E+00  1.25477310E-01  7.26585929E+00
  2    2    2      O    8   --   9.81720576E+01  9.15548748E+00 -2.54404755E-01  7.21111954E+00
  3    3    3      O    8   --   9.74056419E+01  9.19694157E+00  3.04325528E-02  7.26552258E+00
  4    4    4      O    8   --   1.25120641E+02  9.40893255E+00 -1.52670216E-01  7.34390570E+00
  5    5    5      O    8   --   1.00555450E+02  9.40375033E+00 -1.08298755E-01  7.35897003E+00
  6    6    6      O    8   --   9.34651375E+01  9.36881368E+00  7.60410062E-01  7.37308179E+00
  7    7    7      O    8   --   1.23997889E+02  9.33844598E+00  7.86986741E-01  7.32693693E+00
  8    8    8      O    8   --   1.09307635E+02  9.35731753E+00 -2.51825015E-01  7.38128162E+00
  9    9    9      O    8   --   1.05967053E+02  9.21752348E+00 -2.04841029E-01  7.28377134E+00
  10   10   10     O    8   --   8.62398917E+01  9.22834017E+00  2.63586067E-02  7.29420317E+00
  11   11   11     O    8   --   9.96868216E+01  9.38814024E+00 -7.07449255E-01  7.27932675E+00
  12   12   12     O    8   --   9.84702175E+01  9.34420383E+00  8.16106624E-01  7.27086053E+00
  13   13   13     O    8   --   8.53544491E+01  9.32979889E+00  7.64693698E-01  7.26525814E+00
  14   14   14     O    8   --   9.58515926E+01  9.17961227E+00  9.64157863E-01  7.22930115E+00
  15   15   15     O    8   --   8.91328102E+01  8.92061497E+00  2.79725261E-01  6.85694753E+00
  16   16   16     O    8   --   1.19743868E+02  9.39602262E+00  4.73946844E-01  7.37229582E+00
  17   17   17     O    8   --   1.19887583E+02  9.53138470E+00 -5.41629409E-02  7.34863891E+00
  18   18   18     O    8   --   1.14554694E+02  9.27681684E+00 -8.53078952E-01  7.27696099E+00
  19   19   19     O    8   --   1.22788346E+02  9.32343189E+00 -3.03003702E-01  7.36290475E+00
  20   20   20     O    8   --   1.00269637E+02  9.33054142E+00 -3.14518277E-01  7.34690242E+00
  21   21   21     O    8   --   1.05501181E+02  9.35510927E+00  6.68862670E-01  7.36812503E+00
  22   22   22     O    8   --   1.08064943E+02  9.38692965E+00  6.95136991E-02  7.32906873E+00
  23   23   23     O    8   --   1.07180411E+02  9.48643766E+00  5.60338698E-03  7.36452939E+00
  24   24   24     O    8   --   8.61731061E+01  9.38071234E+00  2.34233539E-01  7.31695480E+00
  25   25   25     S    16  --   2.43911745E+01  1.14053505E+01  5.62411090E-02  2.11691056E+00
  26   26   26     S    16  --   2.64417663E+01  1.19225064E+01 -5.75346577E-01  2.17617004E+00
  27   27   27     S    16  --   4.86919411E+01  1.30255524E+01  8.03109319E-01  3.34208845E+00
  28   28   28     S    16  --   2.55815183E+01  1.19842496E+01  7.43402378E-01  2.13648347E+00
  29   29   29     S    16  --   2.62355917E+01  1.16731945E+01  7.48188614E-02  2.15093776E+00
  30   30   30     S    16  --   2.51704509E+01  1.41615988E+01  9.37432384E-01  2.14438076E+00
  31   31   31     S    16  --   1.56750466E+02  1.74828648E+01 -1.22159255E+00  6.10272309E+00
  32   32   32     S    16  --   1.72445698E+02  1.58252744E+01  2.75311619E-01  6.12472328E+00
  33   33   33     Yb   70  --   8.97803751E+01  6.13724528E+01  4.54176012E-01  2.16484111E+01
  34   34   34     Yb   70  --   8.70954226E+01  6.12777083E+01 -2.00391567E+00  2.16263872E+01
  35   35   35     Os   76  --   8.50598215E+01  6.86676146E+01 -3.79043210E-01  1.41107958E+01
  36   36   36     Os   76  --   8.68707195E+01  6.81151445E+01 -2.41016718E+00  1.42636891E+01
  37   37   37     Os   76  --   1.15574515E+02  6.82448795E+01  4.43317548E-01  1.49635720E+01
------------------------------------------------------------------------------------------------
  Sum                            3.46146467E+03  6.58721929E+02 -2.44448906E-12  2.88000000E+02
```

The error bar is the root of the sum of the squares of the two changes in each element's mean. It covers the settings and the choice between these two functionals, and not the choice of how to divide space.

| Element | First run (e) | Lighter settings (e) | HSE06 (e) | ± |
| --- | --- | --- | --- | --- |
| Yb | +2.336 | +2.338 | +2.363 | 0.025 |
| Os | +1.568 | +1.567 | +1.554 | 0.013 |
| S | +2.717 | +2.694 | +2.713 | 0.030 |
| O | -1.296 | -1.289 | -1.296 | 0.010 |

Hirshfeld's rule divides space otherwise. It shares the density at each point among the atoms in proportion to their free, neutral densities, and usually gives smaller charges. Here it was applied to the smooth valence density of the first run.

```
* Integrated atomic properties
# Integrable properties 1 to 4
# Id   cp   ncp   Name  Z   mult     Volume            Pop             Lap          electrons
  1    1    1      O    8   --   6.63924067E+01  8.21125349E+00 -2.21082746E+00  6.20080182E+00
  2    2    2      O    8   --   6.75816501E+01  8.22104843E+00 -2.18512817E+00  6.20416439E+00
  3    3    3      O    8   --   6.50119076E+01  8.22423872E+00 -2.28471621E+00  6.19429560E+00
  4    4    4      O    8   --   8.16304296E+01  8.24787663E+00 -2.08612598E+00  6.25911539E+00
  5    5    5      O    8   --   6.47761631E+01  8.29504793E+00 -2.32062025E+00  6.28295386E+00
  6    6    6      O    8   --   6.18118001E+01  8.25796263E+00 -2.22130951E+00  6.25647751E+00
  7    7    7      O    8   --   7.95359004E+01  8.23527398E+00 -2.12645473E+00  6.26338519E+00
  8    8    8      O    8   --   6.95485534E+01  8.26991311E+00 -2.19913621E+00  6.26835445E+00
  9    9    9      O    8   --   6.75788098E+01  8.18121851E+00 -2.28348167E+00  6.20249250E+00
  10   10   10     O    8   --   6.01561647E+01  8.18166732E+00 -2.22907742E+00  6.19663562E+00
  11   11   11     O    8   --   6.70140478E+01  8.17921137E+00 -2.26537271E+00  6.18568112E+00
  12   12   12     O    8   --   6.66167448E+01  8.20738487E+00 -2.23777104E+00  6.19930214E+00
  13   13   13     O    8   --   6.00234354E+01  8.16750843E+00 -2.20527240E+00  6.18552226E+00
  14   14   14     O    8   --   6.74701064E+01  8.16467005E+00 -2.11292048E+00  6.18062965E+00
  15   15   15     O    8   --   6.44368593E+01  8.21647515E+00 -1.75064876E+00  6.20233956E+00
  16   16   16     O    8   --   7.24392926E+01  8.37147350E+00 -2.22956656E+00  6.26447898E+00
  17   17   17     O    8   --   7.82673433E+01  8.23728635E+00 -2.13895468E+00  6.25211232E+00
  18   18   18     O    8   --   8.23408832E+01  8.21550010E+00 -1.82988993E+00  6.23855664E+00
  19   19   19     O    8   --   7.61701583E+01  8.26843006E+00 -2.17985941E+00  6.25454916E+00
  20   20   20     O    8   --   6.72304462E+01  8.31186479E+00 -2.17999043E+00  6.24712296E+00
  21   21   21     O    8   --   6.85199032E+01  8.28127278E+00 -2.20050962E+00  6.27731227E+00
  22   22   22     O    8   --   7.29490670E+01  8.27546784E+00 -2.10373952E+00  6.26007013E+00
  23   23   23     O    8   --   6.81591211E+01  8.24543193E+00 -2.20994746E+00  6.25314719E+00
  24   24   24     O    8   --   5.71321673E+01  8.23579859E+00 -2.37408273E+00  6.22355100E+00
  25   25   25     S    16  --   9.82680322E+01  1.54630541E+01  5.69988059E+00  5.49561410E+00
  26   26   26     S    16  --   1.04392185E+02  1.52503496E+01  5.60765744E+00  5.51372808E+00
  27   27   27     S    16  --   1.00841364E+02  1.54804349E+01  4.08791192E+00  5.65396786E+00
  28   28   28     S    16  --   1.04789994E+02  1.52517789E+01  5.68495979E+00  5.52564481E+00
  29   29   29     S    16  --   1.10336843E+02  1.50704481E+01  5.65503136E+00  5.49476280E+00
  30   30   30     S    16  --   9.67725008E+01  1.54174536E+01  5.67267427E+00  5.50149867E+00
  31   31   31     S    16  --   1.43914897E+02  1.72411461E+01  6.44356182E-01  5.92938647E+00
  32   32   32     S    16  --   1.62127466E+02  1.57775576E+01  5.01152987E-01  5.94057682E+00
  33   33   33     Yb   70  --   2.16375839E+02  6.44772033E+01  4.88989128E+00  2.31629036E+01
  34   34   34     Yb   70  --   2.23286194E+02  6.63486539E+01  4.99602576E+00  2.31597682E+01
  35   35   35     Os   76  --   1.46467008E+02  7.42226220E+01  3.76960096E+00  1.55796121E+01
  36   36   36     Os   76  --   1.43341734E+02  7.06381863E+01  3.64766614E+00  1.56799381E+01
  37   37   37     Os   76  --   1.57757248E+02  6.98908924E+01  1.30859468E+00  1.58095450E+01
------------------------------------------------------------------------------------------------
  Sum                            3.46146467E+03  6.68233057E+02  7.54876162E-11  2.87999998E+02
```

critic2 took 11.8 s, reading the grids included, with 16 threads (Intel(R) Xeon(R) Processor).

| Element | Valence | Mean N | Hirshfeld charge (e) | Bader charge (e) |
| --- | --- | --- | --- | --- |
| Yb | 24 | 23.161 | +0.839 | +2.336 |
| Os | 16 | 15.690 | +0.310 | +1.568 |
| S | 6 | 5.632 | +0.368 | +2.717 |
| O | 6 | 6.231 | -0.231 | -1.296 |

The nominal charges are oxidation states that were assumed with the composition, and not calculated, so they need not be this structure's. Against them the mean Bader charges are Yb +2.34 for +2 (117%), Os +1.57 for +4 (39%), S +2.72 for +4 (68%) and O -1.30 for -2 (65%).

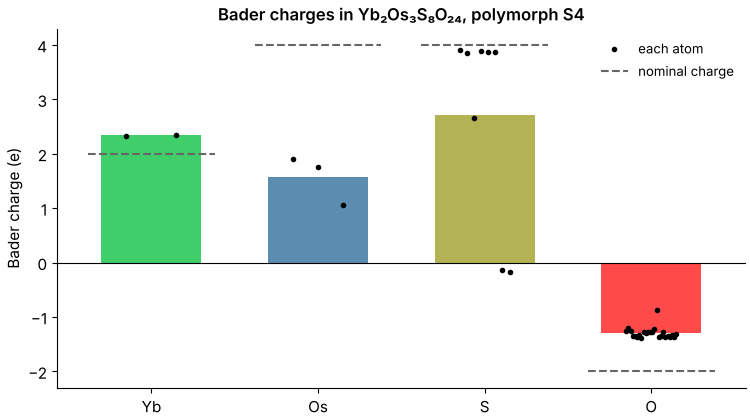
The Bader charge of each atom (dots) and each element's mean (bars), with the assumed nominal charges (dashed).

Neighbours are pairs with no third atom in the sphere that they span, and within 1.2 times either atom's nearest distance, with each distance scaled by the two covalent radii. A contact with under a fifth of the density of the densest one between the same elements is left out, as is one whose line dips twice. Along each pair's straight line the density of all electrons was interpolated, and its least value found. That lies close to the bond critical point of an unbent bond. It is low where closed shells touch, and higher where electrons are shared. Its place divides the distance into two radii.

| Pair | Distance (Å) | In the cell | Least density (e/Å³) | First radius (Å) | Second radius (Å) |
| --- | --- | --- | --- | --- | --- |
| S4–O18 | 1.437 | 1 | 2.264 | 0.57 | 0.86 |
| S1–O20 | 1.450 | 1 | 2.187 | 0.58 | 0.87 |
| S6–O23 | 1.453 | 1 | 2.160 | 0.58 | 0.87 |
| S1–O6 | 1.455 | 1 | 2.147 | 0.58 | 0.87 |
| S4–O8 | 1.455 | 1 | 2.151 | 0.58 | 0.87 |
| S5–O19 | 1.456 | 1 | 2.156 | 0.58 | 0.87 |
| S5–O17 | 1.458 | 1 | 2.160 | 0.58 | 0.87 |
| S2–O16 | 1.463 | 1 | 2.120 | 0.59 | 0.88 |
| S4–O21 | 1.466 | 1 | 2.111 | 0.59 | 0.88 |
| S2–O4 | 1.470 | 1 | 2.134 | 0.59 | 0.88 |
| S6–O10 | 1.474 | 1 | 2.103 | 0.59 | 0.88 |
| S3–O22 | 1.478 | 1 | 2.066 | 0.59 | 0.89 |
| S2–O12 | 1.487 | 1 | 2.043 | 0.59 | 0.89 |
| S3–O7 | 1.489 | 1 | 2.021 | 0.60 | 0.89 |
| S6–O13 | 1.489 | 1 | 2.029 | 0.60 | 0.89 |
| S1–O11 | 1.494 | 1 | 2.000 | 0.60 | 0.90 |
| S6–O1 | 1.500 | 1 | 2.006 | 0.60 | 0.90 |
| S1–O14 | 1.501 | 1 | 2.028 | 0.60 | 0.90 |
| S5–O3 | 1.502 | 1 | 1.973 | 0.60 | 0.90 |
| S5–O9 | 1.509 | 1 | 1.961 | 0.60 | 0.91 |
| S2–O24 | 1.519 | 1 | 1.925 | 0.61 | 0.91 |
| S3–O5 | 1.530 | 1 | 1.875 | 0.61 | 0.92 |
| S4–O2 | 1.550 | 1 | 1.815 | 0.62 | 0.93 |
| Os3–S7 | 2.114 | 1 | 1.087 | 1.10 | 1.01 |
| Os1–S7 | 2.177 | 1 | 1.000 | 1.11 | 1.07 |
| Os2–S8 | 2.177 | 1 | 0.983 | 1.09 | 1.09 |
| Os3–S8 | 2.201 | 1 | 0.966 | 1.14 | 1.06 |
| Os3–S3 | 2.302 | 1 | 0.803 | 1.10 | 1.20 |
| Os1–O15 | 1.813 | 1 | 1.360 | 0.96 | 0.85 |
| Os2–O15 | 1.925 | 1 | 0.986 | 1.02 | 0.90 |
| Os1–O2 | 1.974 | 1 | 0.888 | 1.03 | 0.95 |
| Os2–O3 | 2.025 | 1 | 0.710 | 1.03 | 0.99 |
| Os1–O11 | 2.026 | 1 | 0.735 | 1.05 | 0.97 |
| Os2–O14 | 2.039 | 1 | 0.736 | 1.06 | 0.98 |
| Os2–O13 | 2.065 | 1 | 0.658 | 1.05 | 1.01 |
| Os3–O9 | 2.070 | 1 | 0.680 | 1.10 | 0.97 |
| Os1–O1 | 2.088 | 1 | 0.645 | 1.06 | 1.02 |
| Os2–O12 | 2.127 | 1 | 0.535 | 1.08 | 1.04 |
| Os3–O10 | 2.128 | 1 | 0.570 | 1.11 | 1.02 |
| Yb1–O6 | 2.195 | 1 | 0.472 | 1.16 | 1.03 |
| Yb1–O21 | 2.215 | 1 | 0.458 | 1.17 | 1.04 |
| Yb2–O8 | 2.220 | 1 | 0.447 | 1.18 | 1.04 |
| Yb2–O20 | 2.265 | 1 | 0.397 | 1.18 | 1.09 |
| Yb1–O19 | 2.275 | 1 | 0.382 | 1.18 | 1.09 |
| Yb2–O17 | 2.285 | 1 | 0.387 | 1.19 | 1.10 |
| Yb2–O23 | 2.307 | 1 | 0.345 | 1.20 | 1.11 |
| Yb2–O16 | 2.311 | 1 | 0.348 | 1.20 | 1.11 |
| Yb1–O4 | 2.321 | 1 | 0.376 | 1.21 | 1.11 |
| Yb2–O7 | 2.325 | 1 | 0.374 | 1.21 | 1.12 |
| Yb1–O22 | 2.366 | 1 | 0.340 | 1.23 | 1.14 |
| Yb1–O5 | 2.390 | 1 | 0.320 | 1.22 | 1.17 |
| Yb2–O5 | 2.528 | 1 | 0.226 | 1.29 | 1.24 |
| Yb1–O24 | 2.531 | 1 | 0.220 | 1.29 | 1.24 |

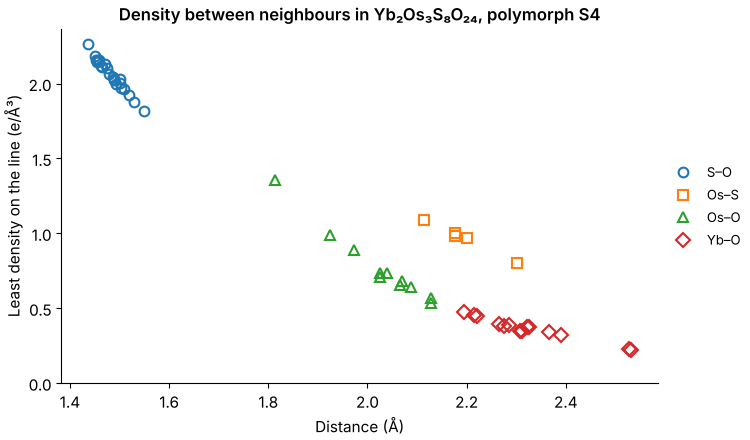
The least electron density on the straight line between each pair of neighbours, against their distance.

This is the density in e/Å³ along the densest contact of each pair of elements, against the share of the way from the first atom to the second.

| Share | S–O, 1.44 Å | Os–S, 2.11 Å | Os–O, 1.81 Å | Yb–O, 2.19 Å |
| --- | --- | --- | --- | --- |
| 0.15 | 53.6 | 69.4 | 132 | 66.2 |
| 0.20 | 20.4 | 20.1 | 37.9 | 19.2 |
| 0.25 | 7.69 | 9.31 | 15.3 | 8.17 |
| 0.30 | 3.58 | 4.91 | 8.08 | 4.21 |
| 0.35 | 2.46 | 2.71 | 4.54 | 2.21 |
| 0.40 | 2.26 | 1.67 | 2.67 | 1.17 |
| 0.45 | 2.34 | 1.23 | 1.76 | 0.674 |
| 0.50 | 2.51 | 1.1 | 1.4 | 0.493 |
| 0.55 | 2.77 | 1.11 | 1.39 | 0.488 |
| 0.60 | 3.14 | 1.21 | 1.61 | 0.629 |
| 0.65 | 3.65 | 1.36 | 2.07 | 0.945 |
| 0.70 | 4.31 | 1.52 | 2.8 | 1.52 |
| 0.75 | 5.1 | 1.81 | 3.86 | 2.46 |
| 0.80 | 6.12 | 3.49 | 5.24 | 3.94 |
| 0.85 | 9.52 | 13.3 | 7.03 | 5.92 |

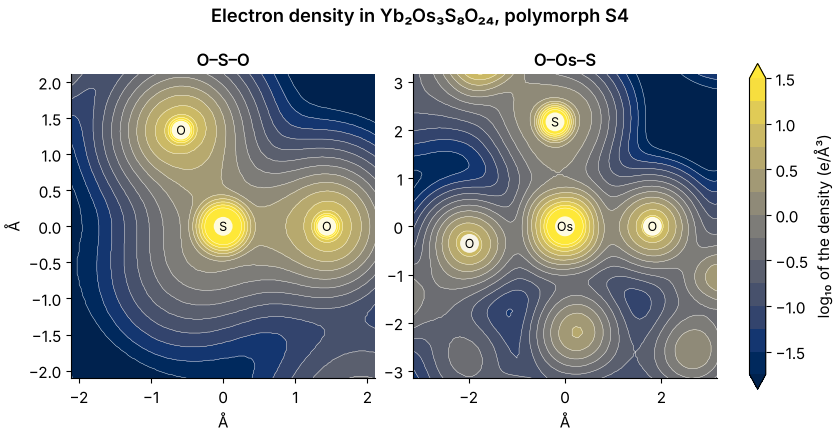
The density of all electrons in planes through O–S–O and O–Os–S, with contours a quarter of a decade apart. Atoms within 0.35 Å of a plane are labelled.

The electron localisation function, ELF, is near 1 where electrons pair, 0.5 in a uniform gas, and near 0 between closed shells. It was found from the smooth valence orbitals, as the mean of the two spins', on a grid of 48×50×54 points, so it is only qualitative near a nucleus, and means nothing inside the cores. These are its values along the same lines.

| Share | S–O | Os–S | Os–O | Yb–O |
| --- | --- | --- | --- | --- |
| 0.25 | 0.43 | 0.73 | 0.78 | 0.84 |
| 0.30 | 0.60 | 0.60 | 0.69 | 0.78 |
| 0.35 | 0.72 | 0.43 | 0.55 | 0.64 |
| 0.40 | 0.79 | 0.32 | 0.37 | 0.42 |
| 0.45 | 0.82 | 0.32 | 0.25 | 0.21 |
| 0.50 | 0.83 | 0.43 | 0.25 | 0.11 |
| 0.55 | 0.82 | 0.60 | 0.41 | 0.18 |
| 0.60 | 0.80 | 0.73 | 0.62 | 0.45 |
| 0.65 | 0.76 | 0.80 | 0.76 | 0.72 |
| 0.70 | 0.68 | 0.79 | 0.81 | 0.84 |
| 0.75 | 0.57 | 0.71 | 0.79 | 0.85 |

| Pair | Mean ELF where the density is least |
| --- | --- |
| S–O | 0.81 |
| Os–S | 0.49 |
| Os–O | 0.20 |
| Yb–O | 0.10 |

Its maxima above 0.6 that lie over 0.45 Å from every nucleus mark bonding pairs, lone pairs, or the closed outer shell of an anion or a cation. One this close to a heavy atom can lie inside its core. In a void with almost no density the function is unreliable. Those over 0.5 Å beyond the nearest atom's covalent radius aren't listed. This is the highest beside each site.

| Nearest site | ELF | Fractional position | Distance (Å) | Next nearest | Its distance (Å) |
| --- | --- | --- | --- | --- | --- |
| S8 | 0.96 | 0.750 0.320 0.352 | 0.88 | Os3 | 2.74 |
| S3 | 0.96 | 0.875 0.540 0.741 | 0.69 | Os3 | 1.63 |
| S7 | 0.95 | 0.250 0.620 0.648 | 0.81 | Os3 | 2.50 |
| O14 | 0.90 | 0.729 0.860 0.519 | 0.57 | S1 | 1.75 |
| O2 | 0.90 | 0.125 0.520 0.148 | 0.65 | S4 | 1.86 |
| O1 | 0.89 | 0.146 0.960 0.667 | 0.62 | S6 | 1.87 |
| O10 | 0.89 | 0.042 0.140 0.463 | 0.61 | S6 | 1.81 |
| O13 | 0.89 | 0.333 0.140 0.407 | 0.57 | S6 | 1.79 |
| O7 | 0.89 | 0.604 0.460 0.648 | 0.61 | S3 | 1.85 |
| O12 | 0.89 | 0.562 0.960 0.167 | 0.57 | S2 | 1.74 |
| O9 | 0.89 | 0.979 0.260 0.852 | 0.62 | S5 | 1.84 |
| O3 | 0.89 | 0.542 0.140 0.741 | 0.62 | S5 | 1.75 |
| O22 | 0.89 | 0.896 0.760 0.667 | 0.61 | S3 | 1.81 |
| O4 | 0.89 | 0.333 0.980 0.944 | 0.59 | S2 | 1.84 |
| O11 | 0.89 | 0.875 0.640 0.389 | 0.56 | S1 | 1.81 |
| O5 | 0.89 | 0.896 0.600 0.981 | 0.64 | S3 | 1.87 |
| O17 | 0.89 | 0.729 0.340 0.056 | 0.59 | S5 | 1.81 |
| O21 | 0.89 | 0.042 0.220 0.241 | 0.61 | S4 | 1.82 |
| O20 | 0.88 | 0.583 0.620 0.259 | 0.59 | S1 | 1.80 |
| O18 | 0.88 | 0.333 0.380 0.426 | 0.61 | S4 | 1.81 |
| O16 | 0.88 | 0.292 0.640 0.944 | 0.65 | S2 | 1.83 |
| O24 | 0.88 | 0.125 0.800 0.148 | 0.59 | S2 | 1.77 |
| O19 | 0.88 | 0.708 0.000 0.944 | 0.62 | S5 | 1.79 |
| O6 | 0.88 | 0.917 0.980 0.278 | 0.59 | S1 | 1.79 |
| O8 | 0.88 | 0.312 0.280 0.037 | 0.66 | S4 | 1.80 |
| O23 | 0.88 | 0.271 0.260 0.815 | 0.62 | S6 | 1.81 |
| O15 | 0.87 | 0.458 0.800 0.481 | 0.58 | Os2 | 2.07 |
| Yb1 | 0.86 | 0.938 0.960 0.037 | 0.51 | O19 | 1.91 |
| Yb2 | 0.86 | 0.521 0.500 0.019 | 0.53 | O20 | 1.86 |
| S6 | 0.85 | 0.208 0.060 0.593 | 0.73 | O1 | 0.78 |
| S4 | 0.85 | 0.167 0.300 0.204 | 0.72 | O21 | 0.74 |
| S2 | 0.84 | 0.312 0.900 0.037 | 0.71 | O4 | 0.76 |
| S5 | 0.84 | 0.688 0.140 0.778 | 0.77 | O3 | 0.77 |

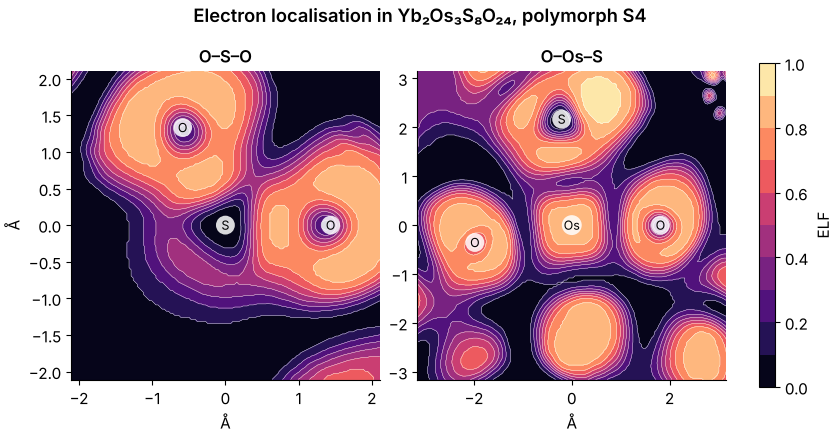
The electron localisation function of the valence electrons in planes through O–S–O and O–Os–S. Atoms within 0.35 Å of a plane are labelled, and values inside their cores mean nothing. Any specks or ragged edges where the density is low are numerical noise.

VASP averages an electron's electrostatic energy in the smooth density over a small sphere round each nucleus. Between atoms of one element, a lower energy tends to bind the core electrons more tightly. It isn't a core level, which also feels exchange and correlation, and the true shape of the atom's own shells inside its sphere. So calculated core levels can split by more or less. These are VASP's values in eV, with the atoms in order of atomic number.

```
 average (electrostatic) potential at core
       1-121.2972       2-121.0658       3-121.3386       4-121.1343       5-121.1339
       6-121.3398       7-120.8811       8-120.7834       9-121.4737      10-121.1659
      11-121.5448      12-121.2209      13-121.2882      14-121.3544      15-120.9491
      16-121.2600      17-121.1602      18-120.0117      19-121.2697      20-121.2366
      21-120.8519      22-120.7663      23-121.2448      24-121.4384      25-145.7452
      26-145.7167      27-144.6340      28-144.9876      29-145.7152      30-145.6138
      31-141.3978      32-140.9755      33 -78.6019      34 -78.6082      35-101.2355
      36-100.4709      37-100.0767
```

| Site | Energy at the core (eV) | Below the element's mean (eV) | Madelung potential of the Bader charges (V) | Of the nominal charges (V) |
| --- | --- | --- | --- | --- |
| Yb1 | -78.602 | 0.00 | -21.82 | -31.95 |
| Yb2 | -78.608 | 0.00 | -22.73 | -32.37 |
| Os1 | -101.236 | +0.64 | -20.03 | -31.72 |
| Os2 | -100.471 | -0.12 | -18.38 | -30.09 |
| Os3 | -100.077 | -0.52 | -7.08 | -0.47 |
| S1 | -145.745 | +1.40 | -45.74 | -59.79 |
| S2 | -145.717 | +1.37 | -44.16 | -61.99 |
| S3 | -144.634 | +0.29 | -29.28 | -34.63 |
| S4 | -144.988 | +0.64 | -45.97 | -59.49 |
| S5 | -145.715 | +1.37 | -44.75 | -58.93 |
| S6 | -145.614 | +1.27 | -45.44 | -55.61 |
| S7 | -141.398 | -2.95 | +3.08 | -4.59 |
| S8 | -140.976 | -3.37 | +2.60 | -5.13 |
| O1 | -121.297 | +0.16 | +19.86 | +26.52 |
| O2 | -121.066 | -0.07 | +19.12 | +25.98 |
| O3 | -121.339 | +0.20 | +21.01 | +27.24 |
| O4 | -121.134 | 0.00 | +21.49 | +17.08 |
| O5 | -121.134 | 0.00 | +19.73 | +22.91 |
| O6 | -121.340 | +0.21 | +22.20 | +19.30 |
| O7 | -120.881 | -0.25 | +18.16 | +31.53 |
| O8 | -120.783 | -0.35 | +21.14 | +13.45 |
| O9 | -121.474 | +0.34 | +21.28 | +31.19 |
| O10 | -121.166 | +0.03 | +20.28 | +35.24 |
| O11 | -121.545 | +0.41 | +20.40 | +29.50 |
| O12 | -121.221 | +0.09 | +20.72 | +24.47 |
| O13 | -121.288 | +0.15 | +20.48 | +28.42 |
| O14 | -121.354 | +0.22 | +19.42 | +26.61 |
| O15 | -120.949 | -0.18 | +10.31 | +26.46 |
| O16 | -121.260 | +0.13 | +22.23 | +18.77 |
| O17 | -121.160 | +0.03 | +21.61 | +18.15 |
| O18 | -120.012 | -1.12 | +18.90 | +27.24 |
| O19 | -121.270 | +0.14 | +21.36 | +16.35 |
| O20 | -121.237 | +0.10 | +21.97 | +16.57 |
| O21 | -120.852 | -0.28 | +21.71 | +19.98 |
| O22 | -120.766 | -0.37 | +17.66 | +29.65 |
| O23 | -121.245 | +0.11 | +21.39 | +20.69 |
| O24 | -121.438 | +0.30 | +21.52 | +19.17 |

The Madelung potentials are Ewald sums over point charges at the other nuclei. A higher one binds electrons more tightly, but it leaves out the atom's own charge and the shapes of its neighbours, so it need not follow small shifts. Their energy, E = ½ Σ qV, is -23.91 eV per atom with the Bader charges and -38.97 with the nominal ones.

## Thermal expansion and heat capacity of polymorph S4

The phonons here are calculated in the learned interatomic potential that was used for the structure search.

A harmonic crystal doesn't expand. A real one does because its frequencies change with strain, so that straining it can lower the phonons' free energy at the cost of some elastic energy. Two routes are taken. The first expands to first order about the static structure, which gives every direction. The second finds the least of the free energy over several volumes, which also gives the bulk modulus against temperature, but it keeps the static shape of the cell at each volume. Neither includes the change of frequency that the phonons' own amplitudes bring.

### Polymorph S4

The structure (P1, 37 atoms) was taken from DFT and relaxed again in the learned potential, since phonons need a structure at rest in the forces that are used. Its volume went from 13.863 to 13.820 Å³ per atom, a change of −0.3%, and the furthest that an atom moved within the cell was 0.216 Å. The conventional cell is then a = 7.942, b = 8.241 and c = 8.536 Å, with α = 107.0°, β = 95.0° and γ = 103.8°.

The force constants come from moving each of the 37 atoms of the primitive cell by ±0.02 Å along three axes, in a supercell of 3182 atoms whose shortest repeat is 37.4 Å. On a mesh of 8×8×8 wave vectors, which avoids Γ, the frequencies reach 39.57 THz and average 14.67 THz. The lowest is 0.21 THz, so none is imaginary.

The mesh's modes are spread as follows, per atom of the crystal. Each mode is divided among the elements by their shares of its kinetic energy.

| Frequency (THz) | All | O | S | Yb | Os |
| --- | --- | --- | --- | --- | --- |
| 0.00 to 1.32 | 0.0421 | 0.0115 | 0.0064 | 0.0104 | 0.0138 |
| 1.32 to 2.64 | 0.1933 | 0.0585 | 0.0263 | 0.0477 | 0.0607 |
| 2.64 to 3.96 | 0.2270 | 0.0969 | 0.0305 | 0.0475 | 0.0520 |
| 3.96 to 5.28 | 0.2655 | 0.1615 | 0.0514 | 0.0220 | 0.0307 |
| 5.28 to 6.60 | 0.2142 | 0.1314 | 0.0426 | 0.0123 | 0.0280 |
| 6.60 to 7.92 | 0.1923 | 0.1304 | 0.0351 | 0.0122 | 0.0145 |
| 7.92 to 9.23 | 0.1977 | 0.1290 | 0.0447 | 0.0055 | 0.0185 |
| 9.23 to 10.55 | 0.1374 | 0.1022 | 0.0233 | 0.0027 | 0.0091 |
| 10.55 to 11.87 | 0.0440 | 0.0307 | 0.0093 | 0.0004 | 0.0037 |
| 11.87 to 13.19 | 0.1081 | 0.0980 | 0.0074 | 0.0001 | 0.0027 |
| 13.19 to 14.51 | 0.0811 | 0.0526 | 0.0257 | 0.0000 | 0.0027 |
| 14.51 to 15.83 | 0.1351 | 0.1271 | 0.0068 | 0.0002 | 0.0011 |
| 15.83 to 17.15 | 0.0541 | 0.0230 | 0.0289 | 0.0001 | 0.0021 |
| 17.15 to 18.47 | 0.1366 | 0.1030 | 0.0328 | 0.0003 | 0.0004 |
| 18.47 to 19.79 | 0.1877 | 0.1380 | 0.0487 | 0.0005 | 0.0006 |
| 19.79 to 21.11 | 0.1351 | 0.1016 | 0.0321 | 0.0001 | 0.0013 |
| 22.43 to 23.75 | 0.0270 | 0.0252 | 0.0007 | 0.0000 | 0.0011 |
| 26.38 to 27.70 | 0.0124 | 0.0086 | 0.0037 | 0.0000 | 0.0000 |
| 27.70 to 29.02 | 0.0417 | 0.0304 | 0.0112 | 0.0000 | 0.0000 |
| 29.02 to 30.34 | 0.0270 | 0.0215 | 0.0055 | 0.0000 | 0.0000 |
| 30.34 to 31.66 | 0.1351 | 0.1059 | 0.0291 | 0.0001 | 0.0001 |
| 31.66 to 32.98 | 0.1081 | 0.0828 | 0.0252 | 0.0000 | 0.0001 |
| 32.98 to 34.30 | 0.0939 | 0.0563 | 0.0375 | 0.0000 | 0.0000 |
| 34.30 to 35.62 | 0.0953 | 0.0565 | 0.0388 | 0.0000 | 0.0000 |
| 35.62 to 36.94 | 0.0394 | 0.0233 | 0.0161 | 0.0000 | 0.0000 |
| 36.94 to 38.26 | 0.0417 | 0.0247 | 0.0170 | 0.0000 | 0.0000 |
| 38.26 to 39.58 | 0.0270 | 0.0153 | 0.0117 | 0.0000 | 0.0000 |

#### Heat capacity and entropy

With x = hν/kT, a mode adds k·x²eˣ/(eˣ − 1)² to the heat capacity, k[x/(eˣ − 1) − ln(1 − e⁻ˣ)] to the entropy, and hν/2 + kT ln(1 − e⁻ˣ) to the free energy. These are averaged over the mesh, and given per atom. The mean square frequency is 336.39 THz², which corresponds to a Debye temperature of (h/k)·√(5⟨ν²⟩/3) = 1136 K.

| T (K) | Free energy (meV) | Energy (meV) | Entropy (k) | Cv (k) | Cv (J/(g K)) |
| --- | --- | --- | --- | --- | --- |
| 0 | 91.02 | 91.02 | 0.0000 | 0.0000 | 0.0000 |
| 30 | 90.96 | 91.16 | 0.0748 | 0.1695 | 0.0335 |
| 40 | 90.87 | 91.35 | 0.1384 | 0.2789 | 0.0551 |
| 50 | 90.72 | 91.64 | 0.2128 | 0.3919 | 0.0774 |
| 75 | 90.04 | 92.78 | 0.4235 | 0.6606 | 0.1305 |
| 100 | 88.89 | 94.46 | 0.6463 | 0.8926 | 0.1763 |
| 125 | 87.26 | 96.60 | 0.8672 | 1.0903 | 0.2154 |
| 150 | 85.16 | 99.14 | 1.0815 | 1.2618 | 0.2493 |
| 200 | 79.61 | 105.21 | 1.4853 | 1.5480 | 0.3058 |
| 250 | 72.40 | 112.40 | 1.8563 | 1.7785 | 0.3513 |
| 300 | 63.66 | 120.48 | 2.1979 | 1.9676 | 0.3887 |
| 350 | 53.50 | 129.30 | 2.5133 | 2.1235 | 0.4195 |
| 400 | 42.04 | 138.74 | 2.8055 | 2.2522 | 0.4449 |
| 450 | 29.36 | 148.68 | 3.0771 | 2.3582 | 0.4659 |
| 500 | 15.55 | 159.04 | 3.3302 | 2.4458 | 0.4832 |
| 600 | −15.17 | 180.72 | 3.7886 | 2.5786 | 0.5094 |
| 700 | −49.60 | 203.36 | 4.1935 | 2.6716 | 0.5278 |
| 800 | −87.32 | 226.69 | 4.5549 | 2.7382 | 0.5409 |
| 900 | −128.00 | 250.50 | 4.8803 | 2.7871 | 0.5506 |
| 1000 | −171.34 | 274.69 | 5.1760 | 2.8239 | 0.5579 |

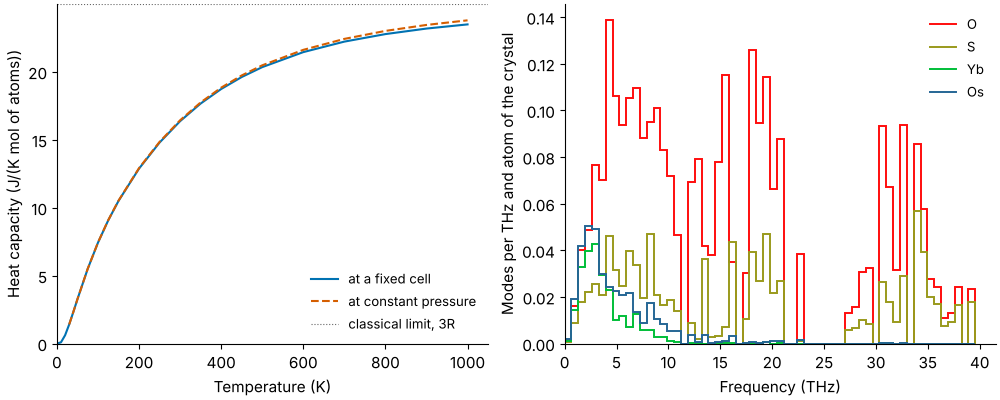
The lattice's heat capacity in S4 (left), and the density of the phonons from which it comes, divided among the elements by their shares of each mode's kinetic energy (right).

#### Stiffness

The cell was strained by ±0.6% in each of the six Voigt directions, with shears as engineering strains, and its atoms were relaxed each time. x, y and z are the Cartesian axes in which the conventional cell's unit vectors are a = (1.000, 0.000, 0.000), b = (−0.239, 0.971, 0.000), c = (−0.087, −0.323, 0.943). Stresses are in GPa, and positive in tension.

| Strain | xx | yy | zz | yz | xz | xy | Energy (meV/atom) | Largest shift (Å) |
| --- | --- | --- | --- | --- | --- | --- | --- | --- |
| +xx | 0.607 | 0.176 | 0.142 | 0.053 | −0.068 | −0.129 | 0.159 | 0.025 |
| −xx | −0.619 | −0.183 | −0.147 | −0.052 | 0.069 | 0.129 | 0.161 | 0.026 |
| +yy | 0.176 | 0.567 | 0.184 | 0.157 | −0.014 | −0.039 | 0.148 | 0.027 |
| −yy | −0.181 | −0.568 | −0.190 | −0.157 | 0.013 | 0.036 | 0.147 | 0.028 |
| +zz | 0.143 | 0.184 | 0.344 | 0.092 | −0.019 | −0.013 | 0.091 | 0.033 |
| −zz | −0.146 | −0.191 | −0.353 | −0.089 | 0.015 | 0.009 | 0.092 | 0.034 |
| +yz | 0.053 | 0.157 | 0.091 | 0.193 | 0.005 | −0.032 | 0.051 | 0.020 |
| −yz | −0.052 | −0.157 | −0.091 | −0.190 | −0.005 | 0.032 | 0.051 | 0.020 |
| +xz | −0.068 | −0.012 | −0.017 | 0.006 | 0.196 | 0.033 | 0.052 | 0.016 |
| −xz | 0.069 | 0.013 | 0.016 | −0.005 | −0.196 | −0.034 | 0.052 | 0.016 |
| +xy | −0.130 | −0.038 | −0.012 | −0.031 | 0.034 | 0.240 | 0.063 | 0.014 |
| −xy | 0.128 | 0.036 | 0.010 | 0.033 | −0.033 | −0.238 | 0.063 | 0.014 |

Each column of the stiffness is the difference between two such stresses over 0.012. So C₁₁ = (0.607 − (−0.619))/0.012 = 102.1 GPa. Making the matrix symmetric and giving it the relaxed structure's symmetry changes no entry by more than 0.1 GPa.

| C (GPa) | xx | yy | zz | yz | xz | xy |
| --- | --- | --- | --- | --- | --- | --- |
| xx | 102.1 | 29.8 | 24.1 | 8.7 | −11.4 | −21.5 |
| yy | 29.8 | 94.6 | 31.2 | 26.1 | −2.1 | −6.2 |
| zz | 24.1 | 31.2 | 58.1 | 15.1 | −2.8 | −1.8 |
| yz | 8.7 | 26.1 | 15.1 | 31.9 | 0.9 | −5.3 |
| xz | −11.4 | −2.1 | −2.8 | 0.9 | 32.7 | 5.6 |
| xy | −21.5 | −6.2 | −1.8 | −5.3 | 5.6 | 39.8 |

Its least eigenvalue is 19.9 GPa, so it resists every strain. Its inverse is the compliance S, and one over the sum of S's upper left nine entries is the static bulk modulus under even pressure, 34.6 GPa.

#### Grüneisen parameters

The force constants were calculated again in each of the twelve strained cells. A mode with eigenvector e and angular frequency ω then has γᵢ = −⟨e|∂D/∂εᵢ|e⟩/(2ω²) = −∂ln ω/∂εᵢ, where D is the dynamical matrix, and its volume parameter is the mean of γ along x, y and z. The optical modes at Γ are these. Modes within 0.005 THz share their mean. No separate long-range electric term is added to the phonons, so the splitting of longitudinal from transverse optical modes is missing at Γ and rough near it.

| Mode | THz | Mostly | γ xx | γ yy | γ zz | γ volume |
| --- | --- | --- | --- | --- | --- | --- |
| 4 | 1.80 | O 37% | 0.58 | 0.05 | −0.78 | −0.05 |
| 5 | 2.04 | O 34% | 0.64 | 0.21 | 1.42 | 0.75 |
| 6 | 2.24 | Os 43% | −0.04 | −0.64 | −0.66 | −0.45 |
| 7 | 2.34 | Yb 41% | −0.11 | 0.71 | 0.01 | 0.20 |
| 8 | 2.62 | O 39% | 0.94 | 0.63 | 0.29 | 0.62 |
| 9 | 2.69 | O 38% | 0.56 | 0.01 | 1.01 | 0.53 |
| 10 | 2.79 | O 37% | 0.14 | −1.96 | 0.61 | −0.40 |
| 11 | 2.89 | Yb 46% | 1.89 | 1.04 | 1.65 | 1.53 |
| 12 | 3.08 | Os 42% | −0.11 | 0.01 | 0.82 | 0.24 |
| 13 | 3.22 | O 36% | −0.95 | −0.34 | −0.71 | −0.67 |
| 14 | 3.23 | O 48% | 0.27 | −0.40 | 0.28 | 0.05 |
| 15 | 3.47 | O 51% | 0.17 | 1.05 | 0.31 | 0.51 |
| 16 | 3.78 | O 45% | −0.07 | 0.10 | 0.92 | 0.32 |
| 17 | 3.87 | O 71% | 0.54 | 0.33 | 1.25 | 0.71 |
| 18 | 3.94 | O 44% | 0.36 | 0.19 | 0.38 | 0.31 |
| 19 | 4.04 | O 41% | 1.28 | 0.29 | 0.82 | 0.80 |
| 20 | 4.21 | O 71% | 0.76 | 0.28 | 1.19 | 0.74 |
| 21 | 4.39 | O 70% | 1.85 | 0.93 | 0.88 | 1.22 |
| 22 | 4.45 | O 59% | 0.27 | −0.21 | 0.73 | 0.26 |
| 23 | 4.63 | O 44% | 0.76 | 0.36 | 1.07 | 0.73 |
| 24 | 4.71 | O 76% | 0.53 | 0.11 | 1.02 | 0.55 |
| 25 | 4.93 | O 69% | 1.29 | 0.43 | 1.11 | 0.95 |
| 26 | 5.15 | O 58% | 1.22 | 1.13 | 1.28 | 1.21 |
| 27 | 5.21 | O 62% | 0.87 | 0.41 | 0.56 | 0.61 |
| 28 | 5.34 | O 41% | 0.54 | 0.60 | 1.14 | 0.76 |
| 29 | 5.43 | O 64% | 1.36 | 0.42 | 1.19 | 0.99 |
| 30 | 5.66 | O 64% | 1.13 | 0.53 | 1.26 | 0.97 |
| 31 | 5.94 | O 73% | 0.56 | 0.76 | 0.96 | 0.76 |
| 32 | 6.13 | O 61% | 0.83 | 1.18 | 1.70 | 1.24 |
| 33 | 6.30 | O 52% | 0.47 | 0.55 | 1.12 | 0.71 |
| 34 | 6.45 | O 67% | 0.92 | 0.77 | 1.39 | 1.03 |
| 35 | 6.53 | O 57% | 1.04 | 1.72 | 1.26 | 1.34 |
| 36 | 6.79 | O 49% | 0.08 | 0.09 | 1.02 | 0.40 |
| 37 | 6.94 | O 77% | 1.00 | 1.88 | 0.83 | 1.24 |
| 38 | 7.06 | O 67% | 1.45 | 0.43 | 0.70 | 0.86 |
| 39 | 7.16 | O 68% | 1.13 | 1.66 | 0.82 | 1.21 |
| 40 | 7.38 | O 71% | 0.83 | 0.88 | 0.60 | 0.77 |
| 41 | 7.44 | O 72% | 0.59 | 0.62 | 0.82 | 0.68 |
| 42 | 7.83 | O 79% | 0.62 | 0.21 | 0.54 | 0.46 |
| 43 | 7.97 | O 66% | 0.69 | 0.51 | 0.30 | 0.50 |
| 44 | 8.15 | O 58% | 0.45 | 0.95 | 0.49 | 0.63 |
| 45 | 8.23 | S 52% | 0.83 | 0.75 | 0.60 | 0.73 |
| 46 | 8.45 | O 67% | 0.75 | 0.27 | 0.65 | 0.56 |
| 47 | 8.68 | O 66% | 0.57 | 0.73 | 0.29 | 0.53 |
| 48 | 9.00 | O 78% | 0.90 | 0.48 | 0.92 | 0.77 |
| 49 | 9.09 | O 81% | 0.49 | 1.18 | 0.86 | 0.84 |
| 50 | 9.33 | O 79% | 0.89 | 0.53 | 0.72 | 0.72 |
| 51 | 9.44 | O 73% | 0.66 | 0.97 | 0.44 | 0.69 |
| 52 | 9.59 | O 74% | 0.45 | 0.79 | 0.49 | 0.58 |
| 53 | 9.92 | O 80% | 0.72 | 0.58 | 0.38 | 0.56 |
| 54 | 10.19 | O 69% | 1.37 | 0.80 | 0.65 | 0.94 |
| 55 | 10.55 | O 79% | 0.57 | 0.71 | 0.75 | 0.68 |
| 56 | 10.82 | O 60% | 0.52 | 0.32 | −0.02 | 0.27 |
| 57 | 11.91 | O 73% | 0.58 | 1.72 | 0.81 | 1.04 |
| 58 | 12.26 | O 98% | 0.27 | 0.65 | 0.13 | 0.35 |
| 59 | 12.63 | O 98% | −0.22 | −0.18 | −0.37 | −0.26 |
| 60 | 13.01 | O 94% | −0.06 | 0.29 | 0.23 | 0.15 |
| 61 | 13.30 | S 81% | 0.07 | 0.30 | −0.38 | 0.00 |
| 62 | 13.64 | O 93% | 0.76 | 0.30 | 0.39 | 0.48 |
| 63 | 14.41 | O 92% | 0.24 | 0.38 | 0.30 | 0.31 |
| 64 | 15.07 | O 95% | 0.67 | 0.28 | 0.82 | 0.59 |
| 65 | 15.10 | O 95% | 0.36 | 0.23 | 0.19 | 0.26 |
| 66 | 15.22 | O 95% | 0.44 | 0.12 | 0.30 | 0.29 |
| 67 | 15.42 | O 95% | 0.73 | 0.03 | 0.18 | 0.31 |
| 68 | 15.68 | O 90% | 0.43 | 0.57 | 0.38 | 0.46 |
| 69 | 16.25 | O 66% | 0.01 | 0.13 | 0.29 | 0.14 |
| 70 | 16.43 | S 76% | 0.16 | 0.58 | 0.24 | 0.33 |
| 71 | 17.71 | O 74% | −0.11 | −0.03 | −0.29 | −0.14 |
| 72 | 17.98 | O 84% | 0.27 | 0.47 | 0.25 | 0.33 |
| 73 | 18.18 | O 75% | 0.16 | 0.25 | 0.21 | 0.21 |
| 74 | 18.21 | O 71% | −0.03 | 0.13 | 0.19 | 0.10 |
| 75 | 18.45 | O 72% | 0.16 | 0.28 | 0.12 | 0.18 |
| 76 | 18.49 | O 73% | 0.25 | 0.35 | 0.18 | 0.26 |
| 77 | 18.72 | O 81% | 0.28 | 0.17 | 0.04 | 0.16 |
| 78 | 18.75 | O 79% | 0.06 | 0.08 | 0.13 | 0.09 |
| 79 | 19.13 | O 75% | 0.35 | 0.22 | 0.12 | 0.23 |
| 80 | 19.25 | O 71% | 0.22 | 0.21 | 0.07 | 0.16 |
| 81 | 19.44 | O 57% | 0.12 | 0.14 | 0.13 | 0.13 |
| 82 | 19.74 | O 78% | 0.27 | 0.14 | 0.05 | 0.15 |
| 83 | 19.98 | O 76% | 0.14 | 0.37 | 0.15 | 0.22 |
| 84 | 20.33 | O 73% | 0.09 | 0.07 | 0.26 | 0.14 |
| 85 | 20.39 | O 76% | 0.09 | 0.10 | 0.16 | 0.12 |
| 86 | 20.63 | O 75% | 0.43 | 0.26 | 0.20 | 0.30 |
| 87 | 20.82 | O 75% | 0.51 | 0.19 | 0.10 | 0.27 |
| 88 | 22.84 | O 93% | 0.91 | 0.45 | −0.27 | 0.36 |
| 89 | 27.63 | O 70% | 0.32 | 0.58 | 0.00 | 0.30 |
| 90 | 28.73 | O 75% | −0.44 | −0.53 | 0.01 | −0.32 |
| 91 | 29.37 | O 79% | 0.68 | 0.04 | −0.05 | 0.22 |
| 92 | 30.63 | O 75% | 0.20 | −0.13 | 0.08 | 0.05 |
| 93 | 30.78 | O 80% | 0.16 | 0.27 | 0.13 | 0.19 |
| 94 | 30.95 | O 79% | 0.14 | 0.32 | 0.14 | 0.20 |
| 95 | 31.45 | O 79% | 0.21 | 0.16 | 0.04 | 0.13 |
| 96 | 31.56 | O 80% | 0.24 | 0.11 | 0.03 | 0.13 |
| 97 | 32.05 | O 78% | 0.24 | 0.17 | 0.03 | 0.15 |
| 98 | 32.39 | O 85% | −0.06 | 0.19 | 0.19 | 0.11 |
| 99 | 32.68 | O 73% | 0.14 | −0.04 | 0.01 | 0.04 |
| 100 | 32.79 | O 69% | 0.10 | 0.01 | 0.01 | 0.04 |
| 101 | 33.74 | O 62% | 0.20 | 0.31 | 0.48 | 0.33 |
| 102 | 33.87 | O 59% | 0.23 | 0.36 | 0.25 | 0.28 |
| 103 | 33.96 | O 59% | 0.23 | 0.34 | 0.20 | 0.26 |
| 104 | 34.16 | O 59% | 0.25 | 0.24 | 0.14 | 0.21 |
| 105 | 34.55 | O 61% | 0.27 | 0.22 | 0.08 | 0.19 |
| 106 | 34.98 | O 56% | 0.08 | 0.29 | 0.22 | 0.20 |
| 107 | 35.30 | O 60% | 0.33 | 0.34 | 0.17 | 0.28 |
| 108 | 36.00 | O 58% | 0.29 | 0.20 | 0.15 | 0.21 |
| 109 | 36.27 | O 60% | 0.23 | 0.29 | 0.14 | 0.22 |
| 110 | 38.14 | O 59% | 0.15 | 0.20 | 0.18 | 0.18 |
| 111 | 39.44 | O 57% | 0.00 | 0.18 | −0.20 | −0.01 |

Over the whole mesh, with the branches numbered by frequency at each wave vector:

| Branch | Range (THz) | Mean γ | Its standard deviation | Heat capacity at 300 K (k) | Mostly |
| --- | --- | --- | --- | --- | --- |
| 1 | 0.21 to 1.38 | −0.19 | 0.71 | 0.998 | Os 31% |
| 2 | 0.29 to 1.49 | −0.10 | 0.73 | 0.997 | Os 34% |
| 3 | 0.48 to 1.70 | 0.16 | 0.82 | 0.995 | Os 31% |
| 4 | 1.54 to 1.95 | 0.11 | 0.72 | 0.994 | O 32% |
| 5 | 1.73 to 2.08 | 0.10 | 0.53 | 0.992 | Os 35% |
| 6 | 1.95 to 2.24 | 0.29 | 0.56 | 0.991 | Os 34% |
| 7 | 2.12 to 2.46 | 0.25 | 0.55 | 0.989 | Os 34% |
| 8 | 2.28 to 2.61 | 0.74 | 0.70 | 0.987 | O 31% |
| 9 | 2.45 to 2.75 | 0.45 | 0.68 | 0.986 | O 33% |
| 10 | 2.67 to 2.87 | 0.28 | 0.45 | 0.984 | O 37% |
| 11 | 2.77 to 3.04 | 0.39 | 0.41 | 0.982 | O 38% |
| 12 | 2.91 to 3.14 | 0.17 | 0.45 | 0.981 | O 40% |
| 13 | 3.06 to 3.30 | −0.04 | 0.49 | 0.979 | O 44% |
| 14 | 3.19 to 3.46 | 0.44 | 0.39 | 0.977 | O 41% |
| 15 | 3.30 to 3.64 | 0.60 | 0.35 | 0.975 | O 43% |
| 16 | 3.50 to 3.81 | 0.32 | 0.19 | 0.972 | O 46% |
| 17 | 3.67 to 4.00 | 0.31 | 0.28 | 0.969 | O 54% |
| 18 | 3.86 to 4.14 | 0.38 | 0.21 | 0.966 | O 57% |
| 19 | 4.03 to 4.21 | 0.48 | 0.21 | 0.965 | O 59% |
| 20 | 4.12 to 4.36 | 0.79 | 0.21 | 0.963 | O 60% |
| 21 | 4.26 to 4.45 | 0.76 | 0.19 | 0.960 | O 62% |
| 22 | 4.38 to 4.56 | 0.75 | 0.21 | 0.959 | O 62% |
| 23 | 4.51 to 4.68 | 0.61 | 0.15 | 0.956 | O 57% |
| 24 | 4.66 to 4.93 | 0.58 | 0.19 | 0.953 | O 64% |
| 25 | 4.82 to 5.07 | 0.98 | 0.29 | 0.949 | O 59% |
| 26 | 5.03 to 5.22 | 0.97 | 0.27 | 0.946 | O 63% |
| 27 | 5.14 to 5.30 | 0.89 | 0.23 | 0.944 | O 65% |
| 28 | 5.28 to 5.44 | 0.88 | 0.21 | 0.941 | O 62% |
| 29 | 5.41 to 5.60 | 1.00 | 0.21 | 0.938 | O 57% |
| 30 | 5.60 to 5.80 | 0.94 | 0.14 | 0.933 | O 63% |
| 31 | 5.87 to 5.97 | 0.83 | 0.10 | 0.928 | O 70% |
| 32 | 5.93 to 6.16 | 0.92 | 0.15 | 0.925 | O 59% |
| 33 | 6.10 to 6.45 | 0.87 | 0.12 | 0.920 | O 60% |
| 34 | 6.22 to 6.51 | 1.02 | 0.14 | 0.918 | O 60% |
| 35 | 6.49 to 6.63 | 1.27 | 0.13 | 0.913 | O 60% |
| 36 | 6.73 to 6.89 | 0.97 | 0.20 | 0.907 | O 65% |
| 37 | 6.85 to 7.00 | 0.93 | 0.23 | 0.904 | O 62% |
| 38 | 6.90 to 7.12 | 0.84 | 0.25 | 0.901 | O 63% |
| 39 | 7.09 to 7.28 | 0.95 | 0.13 | 0.897 | O 70% |
| 40 | 7.25 to 7.49 | 0.74 | 0.10 | 0.891 | O 71% |
| 41 | 7.44 to 7.72 | 0.64 | 0.06 | 0.886 | O 72% |
| 42 | 7.75 to 7.93 | 0.60 | 0.06 | 0.879 | O 74% |
| 43 | 7.94 to 8.04 | 0.46 | 0.12 | 0.874 | O 61% |
| 44 | 8.08 to 8.21 | 0.61 | 0.10 | 0.869 | O 50% |
| 45 | 8.18 to 8.35 | 0.72 | 0.08 | 0.866 | O 50% |
| 46 | 8.40 to 8.53 | 0.56 | 0.02 | 0.860 | O 69% |
| 47 | 8.68 to 8.97 | 0.65 | 0.06 | 0.849 | O 69% |
| 48 | 8.95 to 9.07 | 0.77 | 0.06 | 0.843 | O 79% |
| 49 | 9.02 to 9.18 | 0.81 | 0.06 | 0.840 | O 75% |
| 50 | 9.17 to 9.33 | 0.64 | 0.06 | 0.836 | O 79% |
| 51 | 9.34 to 9.45 | 0.78 | 0.05 | 0.831 | O 74% |
| 52 | 9.54 to 9.64 | 0.56 | 0.03 | 0.825 | O 73% |
| 53 | 9.90 to 10.02 | 0.58 | 0.03 | 0.813 | O 75% |
| 54 | 10.16 to 10.23 | 0.91 | 0.04 | 0.805 | O 71% |
| 55 | 10.53 to 10.62 | 0.65 | 0.04 | 0.792 | O 78% |
| 56 | 10.69 to 10.82 | 0.26 | 0.05 | 0.786 | O 65% |
| 57 | 11.91 to 12.05 | 1.06 | 0.01 | 0.742 | O 70% |
| 58 | 12.24 to 12.27 | 0.35 | 0.01 | 0.733 | O 99% |
| 59 | 12.60 to 12.63 | −0.27 | 0.01 | 0.720 | O 98% |
| 60 | 12.99 to 13.03 | 0.17 | 0.01 | 0.705 | O 96% |
| 61 | 13.30 to 13.52 | 0.00 | 0.01 | 0.691 | S 83% |
| 62 | 13.60 to 13.64 | 0.48 | 0.01 | 0.683 | O 92% |
| 63 | 14.38 to 14.41 | 0.31 | 0.00 | 0.654 | O 92% |
| 64 | 14.98 to 15.07 | 0.47 | 0.05 | 0.632 | O 96% |
| 65 | 15.08 to 15.17 | 0.38 | 0.08 | 0.628 | O 95% |
| 66 | 15.20 to 15.28 | 0.28 | 0.03 | 0.623 | O 95% |
| 67 | 15.36 to 15.44 | 0.32 | 0.01 | 0.618 | O 95% |
| 68 | 15.67 to 15.74 | 0.48 | 0.01 | 0.606 | O 90% |
| 69 | 16.22 to 16.26 | 0.16 | 0.01 | 0.586 | O 58% |
| 70 | 16.33 to 16.44 | 0.29 | 0.01 | 0.581 | S 67% |
| 71 | 17.70 to 17.72 | −0.16 | 0.01 | 0.533 | O 73% |
| 72 | 17.98 to 18.04 | 0.34 | 0.02 | 0.522 | O 84% |
| 73 | 18.18 to 18.23 | 0.17 | 0.04 | 0.516 | O 74% |
| 74 | 18.21 to 18.26 | 0.15 | 0.04 | 0.515 | O 74% |
| 75 | 18.36 to 18.45 | 0.17 | 0.03 | 0.508 | O 72% |
| 76 | 18.46 to 18.53 | 0.27 | 0.02 | 0.505 | O 73% |
| 77 | 18.72 to 18.75 | 0.15 | 0.01 | 0.497 | O 81% |
| 78 | 18.75 to 18.79 | 0.11 | 0.01 | 0.496 | O 80% |
| 79 | 19.13 to 19.15 | 0.23 | 0.01 | 0.483 | O 75% |
| 80 | 19.16 to 19.28 | 0.16 | 0.02 | 0.480 | O 69% |
| 81 | 19.33 to 19.47 | 0.14 | 0.01 | 0.474 | O 59% |
| 82 | 19.71 to 19.77 | 0.16 | 0.00 | 0.463 | O 78% |
| 83 | 19.94 to 20.01 | 0.22 | 0.01 | 0.455 | O 76% |
| 84 | 20.25 to 20.35 | 0.16 | 0.02 | 0.444 | O 73% |
| 85 | 20.40 to 20.52 | 0.10 | 0.02 | 0.438 | O 76% |
| 86 | 20.63 to 20.74 | 0.27 | 0.03 | 0.431 | O 75% |
| 87 | 20.75 to 20.83 | 0.29 | 0.03 | 0.427 | O 76% |
| 88 | 22.78 to 22.85 | 0.38 | 0.01 | 0.365 | O 93% |
| 89 | 27.60 to 27.83 | 0.30 | 0.00 | 0.239 | O 70% |
| 90 | 28.67 to 28.76 | −0.30 | 0.01 | 0.218 | O 75% |
| 91 | 29.36 to 29.45 | 0.21 | 0.01 | 0.204 | O 80% |
| 92 | 30.62 to 30.71 | 0.07 | 0.01 | 0.181 | O 76% |
| 93 | 30.74 to 30.85 | 0.19 | 0.02 | 0.179 | O 79% |
| 94 | 30.90 to 31.03 | 0.17 | 0.01 | 0.176 | O 79% |
| 95 | 31.37 to 31.47 | 0.14 | 0.01 | 0.168 | O 79% |
| 96 | 31.50 to 31.66 | 0.12 | 0.02 | 0.165 | O 79% |
| 97 | 32.00 to 32.08 | 0.14 | 0.01 | 0.158 | O 77% |
| 98 | 32.40 to 32.47 | 0.11 | 0.00 | 0.152 | O 86% |
| 99 | 32.64 to 32.72 | 0.05 | 0.02 | 0.148 | O 72% |
| 100 | 32.71 to 32.83 | 0.05 | 0.02 | 0.147 | O 71% |
| 101 | 33.64 to 33.84 | 0.31 | 0.01 | 0.133 | O 63% |
| 102 | 33.81 to 34.00 | 0.26 | 0.01 | 0.131 | O 59% |
| 103 | 33.96 to 34.19 | 0.25 | 0.02 | 0.129 | O 59% |
| 104 | 34.15 to 34.50 | 0.21 | 0.02 | 0.126 | O 59% |
| 105 | 34.51 to 34.80 | 0.19 | 0.02 | 0.121 | O 60% |
| 106 | 34.77 to 35.00 | 0.20 | 0.02 | 0.118 | O 59% |
| 107 | 35.07 to 35.53 | 0.25 | 0.03 | 0.114 | O 59% |
| 108 | 35.89 to 36.17 | 0.27 | 0.04 | 0.105 | O 59% |
| 109 | 36.33 to 37.12 | 0.20 | 0.03 | 0.096 | O 59% |
| 110 | 37.81 to 38.13 | 0.17 | 0.01 | 0.086 | O 60% |
| 111 | 39.44 to 39.57 | 0.00 | 0.00 | 0.072 | O 57% |

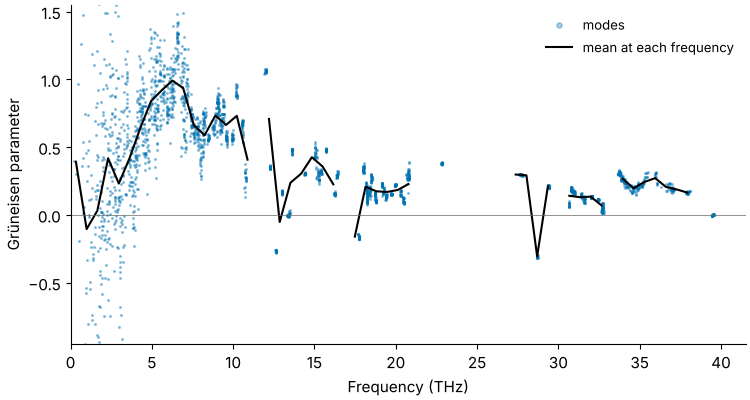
The volume Grüneisen parameters of 2,500 modes of S4 picked at random from the mesh, of which 23 lie outside the plot. A positive one softens as the crystal swells. Modes with a negative one hold 9.4% of the heat capacity at 300 K.

#### Expansion to first order

Warming at a fixed cell builds up a thermal pressure, positive in compression, whose slope with temperature is Σ c·γᵢ/V over the modes, where c is a mode's heat capacity. Letting the cell yield turns that into α = S·Σ c·γ/V. At 300 K, Cv = 1.9676 k per atom and V = 13.820 Å³ per atom, so Cv/V = 1.9657 MPa/K.

| Direction | γ, weighted by heat capacity | Thermal pressure's slope (MPa/K) | α (10⁻⁶/K) |
| --- | --- | --- | --- |
| xx | 0.521 | 1.024 | 7.09 |
| yy | 0.419 | 0.824 | 4.13 |
| zz | 0.533 | 1.048 | 15.18 |
| yz | 0.051 | 0.101 | −8.31 |
| xz | −0.075 | −0.148 | −1.30 |
| xy | 0.038 | 0.075 | 6.12 |

The first three add up to a volume coefficient of 26.4×10⁻⁶/K, and the shears are engineering strains. The tensor's principal values are 1.4, 8.1, 16.8×10⁻⁶/K. Zero-point motion alone swells the static cell by 0.65% in volume. The heat capacity at constant pressure adds T·V·α·C·α, which is 0.0079 k per atom at 300 K.

| T (K) | γ = αBV/Cv | α along a (10⁻⁶/K) | along b | along c | α volume | Volume over the static one (%) | Cp (J/(K mol of atoms)) |
| --- | --- | --- | --- | --- | --- | --- | --- |
| 30 | 0.535 | 0.57 | 0.07 | 2.60 | 2.62 | 0.656 | 1.410 |
| 40 | 0.529 | 1.08 | −0.09 | 3.87 | 4.26 | 0.659 | 2.319 |
| 50 | 0.537 | 1.62 | −0.21 | 5.18 | 6.07 | 0.665 | 3.259 |
| 75 | 0.561 | 2.88 | −0.13 | 8.28 | 10.70 | 0.686 | 5.496 |
| 100 | 0.567 | 3.88 | 0.28 | 10.71 | 14.61 | 0.718 | 7.428 |
| 125 | 0.560 | 4.63 | 0.77 | 12.46 | 17.61 | 0.758 | 9.078 |
| 150 | 0.546 | 5.22 | 1.22 | 13.71 | 19.89 | 0.805 | 10.511 |
| 200 | 0.516 | 6.07 | 1.95 | 15.30 | 23.03 | 0.913 | 12.904 |
| 250 | 0.488 | 6.66 | 2.49 | 16.21 | 25.04 | 1.033 | 14.837 |
| 300 | 0.465 | 7.09 | 2.88 | 16.78 | 26.41 | 1.162 | 16.425 |
| 350 | 0.447 | 7.42 | 3.18 | 17.15 | 27.40 | 1.297 | 17.739 |
| 400 | 0.433 | 7.67 | 3.42 | 17.40 | 28.13 | 1.436 | 18.825 |
| 450 | 0.422 | 7.87 | 3.61 | 17.58 | 28.70 | 1.578 | 19.724 |
| 500 | 0.413 | 8.03 | 3.76 | 17.72 | 29.14 | 1.723 | 20.469 |
| 600 | 0.400 | 8.25 | 3.99 | 17.90 | 29.78 | 2.017 | 21.607 |
| 700 | 0.392 | 8.41 | 4.15 | 18.02 | 30.20 | 2.317 | 22.413 |
| 800 | 0.386 | 8.52 | 4.26 | 18.09 | 30.49 | 2.621 | 23.001 |
| 900 | 0.382 | 8.59 | 4.34 | 18.15 | 30.70 | 2.927 | 23.440 |
| 1000 | 0.379 | 8.65 | 4.40 | 18.19 | 30.86 | 3.235 | 23.779 |

Under 30 K the mesh is too coarse for the few modes that count.

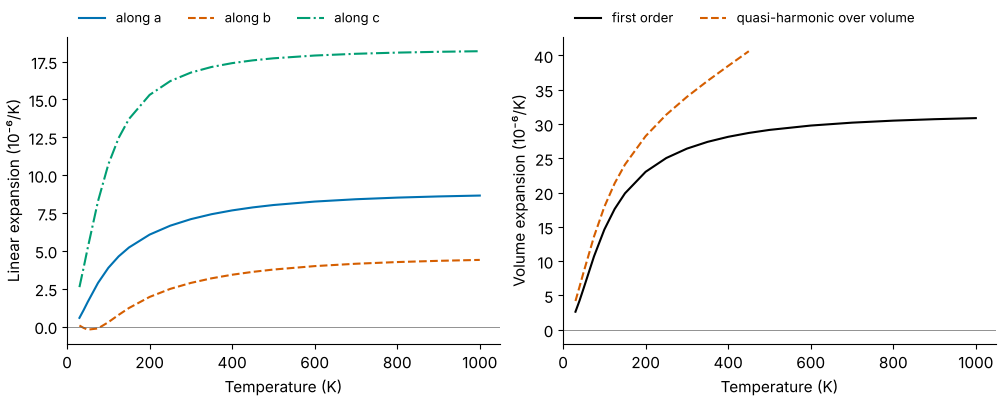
The coefficients of thermal expansion of S4, along the conventional cell's axes to first order (left) and of its volume (right). The quasi-harmonic curve ends where its least free energy leaves the volumes in the fit, or at 1,000 K.

#### The quasi-harmonic approximation over volume

At each of these volumes the cell's shape and the atoms were relaxed in the static potential, and the phonons were calculated again. Energies are in meV per atom, the static one being measured from the static minimum.

| Change (%) | Volume (Å³/atom) | Static energy | Static pressure (GPa) | Lowest mode (THz) | Mean (THz) | Phonons' free energy at 0 K | 300 K | 600 K | 900 K | In the fit |
| --- | --- | --- | --- | --- | --- | --- | --- | --- | --- | --- |
| −3.5 | 13.336 | 2.00 | 1.379 | 0.23 | 14.787 | 91.73 | 64.81 | −13.21 | −125.17 | yes |
| −2.0 | 13.544 | 0.63 | 0.748 | 0.22 | 14.736 | 91.42 | 64.32 | −14.04 | −126.36 | yes |
| −1.0 | 13.682 | 0.15 | 0.360 | 0.22 | 14.704 | 91.21 | 63.99 | −14.60 | −127.17 | yes |
| 0.0 | 13.820 | 0.00 | 0.000 | 0.22 | 14.672 | 91.02 | 63.66 | −15.17 | −127.99 | yes |
| 1.0 | 13.958 | 0.15 | −0.332 | 0.21 | 14.641 | 90.82 | 63.30 | −15.80 | −128.91 | yes |
| 2.0 | 14.096 | 0.56 | −0.631 | 0.20 | 14.611 | 90.64 | 62.92 | −16.48 | −129.90 | yes |
| 3.5 | 14.304 | 1.42 | −0.430 | 0.19 | 14.615 | 90.66 | 62.50 | −17.39 | −131.30 | no |
| 5.0 | 14.511 | 2.21 | −0.803 | 0.18 | 14.582 | 90.46 | 62.30 | −17.68 | −131.70 | no |
| 7.0 | 14.787 | 4.04 | −1.310 | 0.17 | 14.533 | 90.16 | 61.90 | −18.33 | −132.61 | no |
| 9.5 | 15.133 | 7.52 | −1.919 | 0.16 | 14.468 | 89.75 | 61.30 | −19.30 | −134.01 | no |

Modes that are imaginary or under 0.1 THz are left out of the sums, and take their entropy with them. So the fit uses the longest run of volumes round the static one in which a real lowest mode keeps a third of its frequency, the share that is left out changes by under 0.05%, the cell relaxed, and the results lie on smooth curves.

The static energy is fitted by a third-order Birch–Murnaghan curve, which gives the calculated pressures within 0.01 GPa, and the phonons' free energy by a parabola, which misses it at 300 K by at most 0.010 meV per atom. Their sum F is least at the equilibrium volume. There B = V·∂²F/∂V², α = (∂s/∂V)/B with s the entropy, and Cp = Cv + T·V·B·α².

| T (K) | Volume (Å³/atom) | B (GPa) | α volume (10⁻⁶/K) | The same to first order | Cp (J/(K mol of atoms)) |
| --- | --- | --- | --- | --- | --- |
| 0 | 13.9115 | 33.6 | 0.0 | 0.0 | 0.000 |
| 50 | 13.9140 | 33.4 | 8.4 | 6.1 | 3.280 |
| 75 | 13.9178 | 33.1 | 13.6 | 10.7 | 5.524 |
| 100 | 13.9233 | 32.8 | 17.9 | 14.6 | 7.460 |
| 125 | 13.9301 | 32.5 | 21.4 | 17.6 | 9.110 |
| 150 | 13.9381 | 32.2 | 24.1 | 19.9 | 10.544 |
| 200 | 13.9564 | 31.5 | 28.2 | 23.0 | 12.940 |
| 250 | 13.9773 | 30.8 | 31.4 | 25.0 | 14.877 |
| 300 | 14.0001 | 30.1 | 34.0 | 26.4 | 16.472 |
| 350 | 14.0248 | 29.4 | 36.3 | 27.4 | 17.795 |
| 400 | 14.0510 | 28.6 | 38.5 | 28.1 | 18.893 |
| 450 | 14.0787 | 27.9 | 40.6 | 28.7 | 19.806 |

By 500 K the least free energy has left the volumes in the fit, and no value is given.

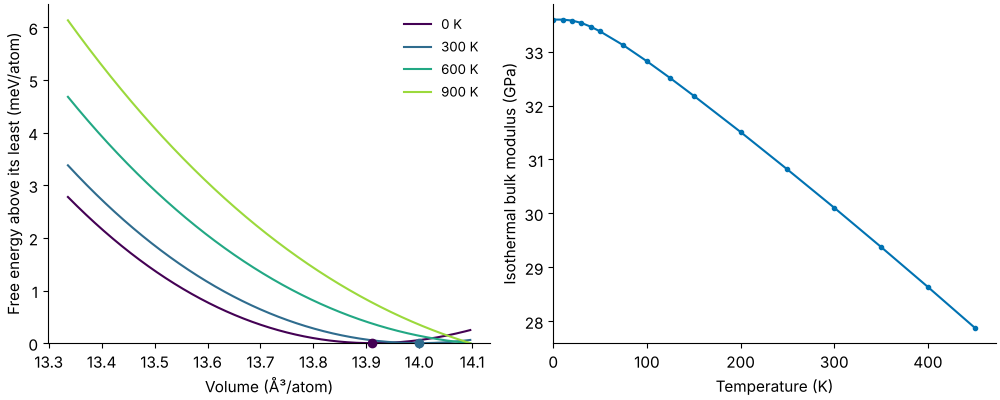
The fitted quasi-harmonic free energy of S4 against volume, each curve measured from its own lowest value, with a dot on each minimum that lies inside the range (left). The bulk modulus is the curvature at the minimum (right).

#### Error bars

The first-order calculation was repeated with a supercell of 1221 atoms, a mesh of 6×6×6 and strains of ±1.0%. Its lowest mode is 0.32 THz. At 300 K the two runs give the following.

| Run | α along a (10⁻⁶/K) | along b | along c | α volume | γ = αBV/Cv | Static B (GPa) | Cp (J/(K mol of atoms)) | Entropy (J/(K mol of atoms)) |
| --- | --- | --- | --- | --- | --- | --- | --- | --- |
| Main | 7.09 | 2.88 | 16.78 | 26.41 | 0.47 | 34.61 | 16.43 | 18.27 |
| Repeated | 7.32 | 2.82 | 17.06 | 26.71 | 0.47 | 34.55 | 16.43 | 18.27 |

The fit over volume was repeated without an outer volume.

| Fit | B (GPa) | α volume (10⁻⁶/K) |
| --- | --- | --- |
| All volumes | 30.11 | 33.96 |
| Without the smallest | 28.95 | 36.48 |

| Value | Source | Arithmetic | Change |
| --- | --- | --- | --- |
| Volume expansion, first order (10⁻⁶/K) | supercell, mesh and strain | 26.71 − 26.41 | 0.30 |
| Volume expansion, first order (10⁻⁶/K) | the two theories | 33.96 − 26.41 | 7.55 |
| Volume expansion, quasi-harmonic over volume (10⁻⁶/K) | the two theories | 26.41 − 33.96 | −7.55 |
| Volume expansion, quasi-harmonic over volume (10⁻⁶/K) | the fit's range | 36.48 − 33.96 | 2.52 |
| Grüneisen parameter, αBV/Cv | supercell, mesh and strain | 0.47 − 0.47 | 0.00 |
| Grüneisen parameter, αBV/Cv | the two theories | 7.55 × 0.0176, which is BV/Cv in 10⁶ K | 0.13 |
| Cp (J/(K mol of atoms)) | supercell, mesh and strain | 16.43 − 16.43 | 0.00 |
| Cp (J/(K mol of atoms)) | the expansion's bar | 2 × 7.56/26.41 × 0.07, which is Cp − Cv | 0.04 |
| Vibrational entropy (J/(K mol of atoms)) | supercell, mesh and strain | 18.27 − 18.27 | 0.00 |
| Static bulk modulus (GPa) | supercell, mesh and strain | 34.55 − 34.61 | −0.06 |
| Bulk modulus, quasi-harmonic over volume (GPa) | the fit's range | 28.95 − 30.11 | −1.16 |

A value's bar is the root of the sum of the squares of its changes, and at least one in the last place that is printed.

### The polymorph's values

| At 300 K | Value | Error bar | The bar covers |
| --- | --- | --- | --- |
| Volume expansion, first order (10⁻⁶/K) | 26.4 | ±7.6 | supercell, mesh and strain; the two theories |
| Volume expansion, quasi-harmonic over volume (10⁻⁶/K) | 34.0 | ±8.0 | the two theories; the fit's range |
| Grüneisen parameter, αBV/Cv | 0.47 | ±0.13 | supercell, mesh and strain; the two theories |
| Cp (J/(K mol of atoms)) | 16.43 | ±0.04 | supercell, mesh and strain; the expansion's bar |
| Vibrational entropy (J/(K mol of atoms)) | 18.27 | ±0.01 | supercell, mesh and strain |
| Static bulk modulus (GPa) | 34.6 | ±0.1 | supercell, mesh and strain |
| Bulk modulus, quasi-harmonic over volume (GPa) | 30.1 | ±1.2 | the fit's range |
| Cp (J/(g K)) | 0.390 | ±0.001 | supercell, mesh and strain; the expansion's bar |
| Debye temperature of the hot limit, from the mean square frequency (K) | 1136 | not calculated | nothing |

The linear expansion of S4 at 300 K, to first order and in 10⁻⁶/K, is:

| Run | Along a | Along b | Along c | Least principal value | Middle | Greatest |
| --- | --- | --- | --- | --- | --- | --- |
| Main | 7.1 | 2.9 | 16.8 | 1.4 | 8.1 | 16.8 |
| Repeated with other settings | 7.3 | 2.8 | 17.1 | 1.2 | 8.4 | 17.1 |

No bar covers anharmonicity beyond the quasi-harmonic level or the functional's error. The potential has no spins, so magnetic order, its heat capacity and its coupling to the lattice are left out. No separate long-range electric term is added to the phonons, so the splitting of longitudinal from transverse optical modes is missing at Γ and rough near it. Values above room temperature assume that the phase survives. The electrons' heat capacity is left out.

Relaxed in the learned potential, S4 has the same structure as S10, with no atom over 0.01 Å from its counterpart. So these values are that one structure's, and can't tell those polymorphs apart.

The route over volume fits a parabola to the phonons' free energy and entropy. On the same volumes, other polynomials give:

| T (K) | Fit | Volume expansion (10⁻⁶/K) | Bulk modulus (GPa) |
| --- | --- | --- | --- |
| 300 | Parabola, as above | 34.0 | 30.1 |
| 300 | Cubic | 38.6 | 27.7 |
| 300 | Quartic | 38.2 | 28.0 |
| 400 | Parabola, as above | 38.5 | 28.6 |
| 400 | Cubic | 48.4 | 24.6 |
| 400 | Quartic | 47.2 | 25.2 |

So these quasi-harmonic values hang on the fit's order, which no bar covers. The higher orders also follow the noise more, so they don't replace the parabola's.

## Thermal conductivity of the lattice of polymorph S4

The phonons here are calculated in the learned interatomic potential that was used for the structure search.

Phonons carry heat in two ways. Each mode travels as a particle until it is scattered, which gives κ = Σ c·v·v·τ/V from its heat capacity c, group velocity v and lifetime τ. Where branches lie closer together than their widths, heat also passes between them like a wave. That second part, the coherence, comes from the terms of the Green–Kubo formula that join two different branches at one wave vector, each weighted by a Lorentzian of their difference in frequency with the sum of their widths. It is negligible in simple crystals, but its share grows with temperature, and it can dominate in large or soft cells. Both need the modes' widths, and so the cubic part of the energy.

### Polymorph S4

The structure (37 atoms in the primitive cell) is at rest in the potential, and its harmonic constants come from a supercell of 3182 atoms.

#### How anharmonic it is

Six supercells were drawn at each temperature from the harmonic phonons' own distribution of displacements, with zero-point motion and without modes under 0.3 THz. The measure is the rms of the force that the harmonic constants miss, over the rms of the whole force. The test's supercell is smaller than the phonons', and has harmonic constants of its own. Perturbation theory is taken here to be rough where that passes 0.4.

| T (K) | All atoms | O | S | Yb | Os |
| --- | --- | --- | --- | --- | --- |
| 100 | 0.195 | 0.202 | 0.187 | 0.196 | 0.201 |
| 300 | 0.238 | 0.260 | 0.211 | 0.270 | 0.218 |
| 600 | 0.322 | 0.360 | 0.267 | 0.355 | 0.309 |

#### Third-order force constants

Each atom of the primitive cell was moved by ±0.03 Å along each axis, together with each atom within 5.03 Å of it, in a supercell of 148 atoms. That took 52,740 supercells. From the force F on a third atom, Φ = −[F(+,+) − F(+,−) − F(−,+) + F(−,−)]/(4h²), where h is the step. The constants were kept for the 28,753 ordered sets of three atoms, the first in the primitive cell, that all lie within that range of one another. They should not depend on the order of the three, and averaging over the orders changed them by 0.28%. They should also sum to zero over any one atom, since moving the whole crystal costs nothing. The cut-off breaks that rule slightly, and restoring it changed them by 0.97%.

#### Widths

A mode decays into two others, or merges with one, at a rate given by the golden rule, and its width is that rate over 2π. The sum runs over a mesh of 125 wave vectors, of which 63 are distinct, with tetrahedra for the conservation of energy. Natural isotopes add a width that doesn't depend on temperature. Widths here are full widths in THz, and a lifetime is τ = 1/(2π × width). These are the optical modes at Γ. The rule fails for a mode that is wider than its frequency, and overstates the isotopes' width in a flat branch. No separate long-range electric term is added to the phonons, so the splitting of longitudinal from transverse optical modes is missing at Γ and rough near it.

| Mode | THz | Width at 100 K | 300 K | 600 K | From isotopes | Lifetime at 300 K (ps) |
| --- | --- | --- | --- | --- | --- | --- |
| 4 | 1.80 | 0.0136 | 0.0504 | 0.1033 | 0.0001 | 3.16 |
| 5 | 2.04 | 0.0237 | 0.0922 | 0.1915 | 0.0000 | 1.72 |
| 6 | 2.24 | 0.0108 | 0.0445 | 0.0935 | 0.0001 | 3.57 |
| 7 | 2.34 | 0.0162 | 0.0616 | 0.1269 | 0.0001 | 2.58 |
| 8 | 2.62 | 0.0347 | 0.1327 | 0.2738 | 0.0001 | 1.20 |
| 9 | 2.69 | 0.0211 | 0.0772 | 0.1585 | 0.0001 | 2.06 |
| 10 | 2.79 | 0.0164 | 0.0621 | 0.1282 | 0.0002 | 2.56 |
| 11 | 2.89 | 0.0486 | 0.1751 | 0.3591 | 0.0002 | 0.908 |
| 12 | 3.08 | 0.0126 | 0.0493 | 0.1030 | 0.0001 | 3.22 |
| 13 | 3.22 | 0.0166 | 0.0609 | 0.1257 | 0.0001 | 2.61 |
| 14 | 3.23 | 0.0302 | 0.1096 | 0.2253 | 0.0001 | 1.45 |
| 15 | 3.47 | 0.0353 | 0.1367 | 0.2825 | 0.0007 | 1.16 |
| 16 | 3.78 | 0.0253 | 0.1018 | 0.2111 | 0.0001 | 1.56 |
| 17 | 3.87 | 0.0543 | 0.1972 | 0.4054 | 0.0003 | 0.806 |
| 18 | 3.94 | 0.0423 | 0.1502 | 0.3074 | 0.0001 | 1.06 |
| 19 | 4.04 | 0.0247 | 0.0919 | 0.1896 | 0.0003 | 1.73 |
| 20 | 4.21 | 0.0411 | 0.1494 | 0.3070 | 0.0004 | 1.06 |
| 21 | 4.39 | 0.0570 | 0.1960 | 0.3994 | 0.0014 | 0.806 |
| 22 | 4.45 | 0.0305 | 0.1292 | 0.2772 | 0.0009 | 1.22 |
| 23 | 4.63 | 0.0363 | 0.1336 | 0.2763 | 0.0014 | 1.18 |
| 24 | 4.71 | 0.0337 | 0.1221 | 0.2507 | 0.0003 | 1.30 |
| 25 | 4.93 | 0.0457 | 0.1494 | 0.3051 | 0.0004 | 1.06 |
| 26 | 5.15 | 0.0622 | 0.2080 | 0.4335 | 0.0012 | 0.761 |
| 27 | 5.21 | 0.0507 | 0.1839 | 0.3831 | 0.0008 | 0.862 |
| 28 | 5.34 | 0.0422 | 0.1335 | 0.2713 | 0.0024 | 1.17 |
| 29 | 5.43 | 0.0781 | 0.2652 | 0.5438 | 0.0000 | 0.600 |
| 30 | 5.66 | 0.0451 | 0.1929 | 0.4216 | 0.0004 | 0.823 |
| 31 | 5.94 | 0.0479 | 0.1496 | 0.3039 | 0.0054 | 1.03 |
| 32 | 6.13 | 0.0820 | 0.2502 | 0.5049 | 0.0004 | 0.635 |
| 33 | 6.30 | 0.0416 | 0.1277 | 0.2582 | 0.0038 | 1.21 |
| 34 | 6.45 | 0.0462 | 0.1443 | 0.2928 | 0.0006 | 1.10 |
| 35 | 6.53 | 0.0615 | 0.1932 | 0.3916 | 0.0008 | 0.820 |
| 36 | 6.79 | 0.0474 | 0.1412 | 0.2853 | 0.0019 | 1.11 |
| 37 | 6.94 | 0.0959 | 0.2686 | 0.5383 | 0.0009 | 0.591 |
| 38 | 7.06 | 0.0602 | 0.1721 | 0.3445 | 0.0015 | 0.917 |
| 39 | 7.16 | 0.0919 | 0.2648 | 0.5338 | 0.0027 | 0.595 |
| 40 | 7.38 | 0.0611 | 0.1768 | 0.3551 | 0.0014 | 0.893 |
| 41 | 7.44 | 0.0605 | 0.2177 | 0.4780 | 0.0010 | 0.728 |
| 42 | 7.83 | 0.0619 | 0.1792 | 0.3651 | 0.0015 | 0.881 |
| 43 | 7.97 | 0.0755 | 0.2133 | 0.4296 | 0.0050 | 0.729 |
| 44 | 8.15 | 0.0500 | 0.1594 | 0.3300 | 0.0147 | 0.914 |
| 45 | 8.23 | 0.0568 | 0.1815 | 0.3765 | 0.0245 | 0.773 |
| 46 | 8.45 | 0.1058 | 0.2865 | 0.5717 | 0.0055 | 0.545 |
| 47 | 8.68 | 0.0872 | 0.2609 | 0.5279 | 0.0000 | 0.610 |
| 48 | 9.00 | 0.1087 | 0.2961 | 0.5937 | 0.0061 | 0.527 |
| 49 | 9.09 | 0.0614 | 0.1853 | 0.3817 | 0.0037 | 0.842 |
| 50 | 9.33 | 0.1112 | 0.3297 | 0.6741 | 0.0001 | 0.483 |
| 51 | 9.44 | 0.0718 | 0.1896 | 0.3821 | 0.0005 | 0.837 |
| 52 | 9.59 | 0.0740 | 0.1901 | 0.3786 | 0.0066 | 0.809 |
| 53 | 9.92 | 0.0536 | 0.1900 | 0.4021 | 0.0041 | 0.820 |
| 54 | 10.19 | 0.0745 | 0.2030 | 0.4066 | 0.0288 | 0.687 |
| 55 | 10.55 | 0.1500 | 0.4765 | 0.9910 | 0.0407 | 0.308 |
| 56 | 10.82 | 0.1133 | 0.5322 | 1.3035 | 0.0000 | 0.299 |
| 57 | 11.91 | 0.1114 | 0.2659 | 0.5254 | 0.0026 | 0.593 |
| 58 | 12.26 | 0.0504 | 0.1303 | 0.2616 | 0.0863 | 0.735 |
| 59 | 12.63 | 0.0588 | 0.1410 | 0.2785 | 0.0242 | 0.964 |
| 60 | 13.01 | 0.0466 | 0.1556 | 0.3288 | 0.0458 | 0.790 |
| 61 | 13.30 | 0.0448 | 0.1021 | 0.1988 | 0.0000 | 1.56 |
| 62 | 13.64 | 0.0760 | 0.2141 | 0.4554 | 0.0324 | 0.646 |
| 63 | 14.41 | 0.0998 | 0.2099 | 0.4057 | 0.0187 | 0.696 |
| 64 | 15.07 | 0.0543 | 0.1701 | 0.3619 | 0.0000 | 0.935 |
| 65 | 15.10 | 0.0563 | 0.1301 | 0.2549 | 0.0112 | 1.13 |
| 66 | 15.22 | 0.0710 | 0.1653 | 0.3264 | 0.0038 | 0.942 |
| 67 | 15.42 | 0.0312 | 0.0736 | 0.1458 | 0.0168 | 1.76 |
| 68 | 15.68 | 0.0620 | 0.1375 | 0.2705 | 0.0048 | 1.12 |
| 69 | 16.25 | 0.4116 | 0.7295 | 1.3454 | 0.2569 | 0.161 |
| 70 | 16.43 | 0.0771 | 0.1429 | 0.2674 | 0.0483 | 0.832 |
| 71 | 17.71 | 0.0582 | 0.1205 | 0.2371 | 0.1818 | 0.527 |
| 72 | 17.98 | 0.0285 | 0.0577 | 0.1120 | 0.0000 | 2.76 |
| 73 | 18.18 | 0.0729 | 0.1433 | 0.2746 | 0.0000 | 1.11 |
| 74 | 18.21 | 0.0892 | 0.1699 | 0.3207 | 0.0877 | 0.618 |
| 75 | 18.45 | 0.0432 | 0.0913 | 0.1816 | 0.0015 | 1.71 |
| 76 | 18.49 | 0.0511 | 0.0951 | 0.1787 | 0.0843 | 0.887 |
| 77 | 18.72 | 0.0588 | 0.1116 | 0.2099 | 0.0789 | 0.835 |
| 78 | 18.75 | 0.0701 | 0.1369 | 0.2597 | 0.0522 | 0.842 |
| 79 | 19.13 | 0.0349 | 0.0751 | 0.1448 | the rule fails | none |
| 80 | 19.25 | 0.0412 | 0.0720 | 0.1351 | 0.0677 | 1.14 |
| 81 | 19.44 | 0.0160 | 0.0359 | 0.0724 | 0.1120 | 1.08 |
| 82 | 19.74 | 0.0366 | 0.0765 | 0.1488 | 0.1465 | 0.713 |
| 83 | 19.98 | 0.0440 | 0.0927 | 0.1793 | 0.1372 | 0.692 |
| 84 | 20.33 | 0.0710 | 0.1426 | 0.2751 | 0.0230 | 0.961 |
| 85 | 20.39 | 0.2062 | 0.3586 | 0.6691 | 0.0000 | 0.444 |
| 86 | 20.63 | 0.0822 | 0.1584 | 0.3098 | 0.0000 | 1.00 |
| 87 | 20.82 | 0.0383 | 0.0776 | 0.1520 | 0.1372 | 0.741 |
| 88 | 22.84 | 0.0279 | 0.0604 | 0.1257 | the rule fails | none |
| 89 | 27.63 | 0.0919 | 0.1505 | 0.2698 | 0.1515 | 0.527 |
| 90 | 28.73 | 0.0638 | 0.1776 | 0.3610 | 0.1752 | 0.451 |
| 91 | 29.37 | 0.0952 | 0.1828 | 0.3419 | 0.1384 | 0.496 |
| 92 | 30.63 | 0.0572 | 0.1086 | 0.2026 | 0.2135 | 0.494 |
| 93 | 30.78 | 0.0699 | 0.1727 | 0.3360 | 0.1439 | 0.503 |
| 94 | 30.95 | 0.0405 | 0.1028 | 0.2025 | 0.1608 | 0.604 |
| 95 | 31.45 | 0.0472 | 0.0979 | 0.1860 | 0.0207 | 1.34 |
| 96 | 31.56 | 0.0406 | 0.0974 | 0.1894 | 0.0826 | 0.884 |
| 97 | 32.05 | 0.1918 | 0.2596 | 0.4248 | 0.2719 | 0.299 |
| 98 | 32.39 | 0.0243 | 0.0582 | 0.1171 | 0.0000 | 2.73 |
| 99 | 32.68 | 0.0157 | 0.0478 | 0.0980 | 0.2224 | 0.589 |
| 100 | 32.79 | 0.0626 | 0.1217 | 0.2256 | 0.0534 | 0.909 |
| 101 | 33.74 | 0.0324 | 0.0825 | 0.1642 | 0.2254 | 0.517 |
| 102 | 33.87 | 0.0497 | 0.1075 | 0.2009 | 0.0782 | 0.857 |
| 103 | 33.96 | 0.0914 | 0.1766 | 0.3209 | 0.0416 | 0.729 |
| 104 | 34.16 | 0.0664 | 0.1174 | 0.2093 | 0.0043 | 1.31 |
| 105 | 34.55 | 0.0335 | 0.0789 | 0.1517 | 0.0570 | 1.17 |
| 106 | 34.98 | 0.0376 | 0.0755 | 0.1394 | 0.0389 | 1.39 |
| 107 | 35.30 | 0.0518 | 0.1209 | 0.2324 | 0.0442 | 0.964 |
| 108 | 36.00 | 0.0566 | 0.1267 | 0.2393 | 0.1402 | 0.596 |
| 109 | 36.27 | 0.0636 | 0.1304 | 0.2400 | 0.0000 | 1.22 |
| 110 | 38.14 | 0.1028 | 0.2011 | 0.3629 | 0.0000 | 0.792 |
| 111 | 39.44 | 0.1179 | 0.1803 | 0.2991 | 0.7484 | 0.171 |

Over the whole mesh at 300 K, with the branches numbered by frequency and the means weighted by heat capacity:

| Branch | Mean THz | Heat capacity (kJ/(m³ K)) | Mean speed (km/s) | Mean width (THz) | Particle conductivity (mW/(m K)) |
| --- | --- | --- | --- | --- | --- |
| 1 | 1.04 | 26.7 | 1.289 | 0.0206 | 219.7 |
| 2 | 1.23 | 26.7 | 1.291 | 0.0265 | 228.6 |
| 3 | 1.52 | 26.7 | 1.112 | 0.0362 | 158.0 |
| 4 | 1.73 | 26.8 | 0.693 | 0.0472 | 20.2 |
| 5 | 1.92 | 26.8 | 0.705 | 0.0521 | 17.9 |
| 6 | 2.10 | 26.7 | 0.635 | 0.0561 | 12.9 |
| 7 | 2.27 | 26.7 | 0.612 | 0.0621 | 11.7 |
| 8 | 2.46 | 26.7 | 0.588 | 0.0829 | 8.1 |
| 9 | 2.60 | 26.6 | 0.598 | 0.0864 | 7.3 |
| 10 | 2.75 | 26.6 | 0.461 | 0.0902 | 4.1 |
| 11 | 2.89 | 26.5 | 0.483 | 0.0862 | 5.1 |
| 12 | 3.03 | 26.5 | 0.520 | 0.0930 | 5.1 |
| 13 | 3.18 | 26.4 | 0.426 | 0.0965 | 3.7 |
| 14 | 3.31 | 26.4 | 0.537 | 0.1086 | 4.6 |
| 15 | 3.48 | 26.3 | 0.512 | 0.1237 | 4.0 |
| 16 | 3.66 | 26.2 | 0.492 | 0.1115 | 3.8 |
| 17 | 3.84 | 26.2 | 0.481 | 0.1298 | 3.1 |
| 18 | 4.02 | 26.1 | 0.408 | 0.1429 | 2.0 |
| 19 | 4.12 | 26.0 | 0.306 | 0.1352 | 1.2 |
| 20 | 4.24 | 26.0 | 0.378 | 0.1538 | 1.7 |
| 21 | 4.37 | 25.9 | 0.303 | 0.1419 | 1.1 |
| 22 | 4.46 | 25.9 | 0.297 | 0.1532 | 0.9 |
| 23 | 4.59 | 25.8 | 0.292 | 0.1303 | 1.1 |
| 24 | 4.77 | 25.7 | 0.356 | 0.1447 | 1.5 |
| 25 | 4.95 | 25.6 | 0.381 | 0.1751 | 1.4 |
| 26 | 5.14 | 25.5 | 0.314 | 0.1977 | 0.9 |
| 27 | 5.23 | 25.5 | 0.300 | 0.1996 | 0.8 |
| 28 | 5.34 | 25.4 | 0.313 | 0.1765 | 0.9 |
| 29 | 5.51 | 25.3 | 0.364 | 0.1822 | 1.2 |
| 30 | 5.71 | 25.2 | 0.272 | 0.1757 | 0.7 |
| 31 | 5.93 | 25.1 | 0.147 | 0.1673 | 0.2 |
| 32 | 6.05 | 25.0 | 0.324 | 0.1869 | 0.8 |
| 33 | 6.26 | 24.9 | 0.434 | 0.1422 | 2.1 |
| 34 | 6.36 | 24.8 | 0.391 | 0.1623 | 1.4 |
| 35 | 6.56 | 24.7 | 0.210 | 0.2372 | 0.3 |
| 36 | 6.81 | 24.5 | 0.250 | 0.2351 | 0.4 |
| 37 | 6.92 | 24.4 | 0.262 | 0.2248 | 0.5 |
| 38 | 7.02 | 24.3 | 0.261 | 0.1961 | 0.6 |
| 39 | 7.16 | 24.2 | 0.286 | 0.2129 | 0.8 |
| 40 | 7.39 | 24.1 | 0.322 | 0.1957 | 0.9 |
| 41 | 7.57 | 23.9 | 0.398 | 0.1686 | 1.5 |
| 42 | 7.82 | 23.7 | 0.266 | 0.1776 | 0.6 |
| 43 | 7.99 | 23.6 | 0.141 | 0.2123 | 0.1 |
| 44 | 8.15 | 23.5 | 0.176 | 0.1858 | 0.3 |
| 45 | 8.26 | 23.4 | 0.210 | 0.2054 | 0.3 |
| 46 | 8.47 | 23.2 | 0.175 | 0.2933 | 0.2 |
| 47 | 8.83 | 22.9 | 0.414 | 0.2475 | 1.0 |
| 48 | 9.01 | 22.8 | 0.211 | 0.2492 | 0.2 |
| 49 | 9.11 | 22.7 | 0.245 | 0.2262 | 0.4 |
| 50 | 9.26 | 22.6 | 0.246 | 0.2548 | 0.3 |
| 51 | 9.40 | 22.4 | 0.141 | 0.2282 | 0.1 |
| 52 | 9.58 | 22.3 | 0.146 | 0.2117 | 0.1 |
| 53 | 9.95 | 22.0 | 0.152 | 0.2192 | 0.2 |
| 54 | 10.20 | 21.7 | 0.088 | 0.2480 | 0.0 |
| 55 | 10.56 | 21.4 | 0.109 | 0.4980 | 0.0 |
| 56 | 10.76 | 21.2 | 0.161 | 0.4366 | 0.1 |
| 57 | 11.99 | 20.0 | 0.214 | 0.4665 | 0.2 |
| 58 | 12.25 | 19.8 | 0.033 | 0.1883 | 0.0 |
| 59 | 12.62 | 19.4 | 0.037 | 0.2536 | 0.0 |
| 60 | 13.02 | 19.0 | 0.052 | 0.2408 | 0.0 |
| 61 | 13.40 | 18.7 | 0.362 | 0.2796 | 0.6 |
| 62 | 13.63 | 18.4 | 0.046 | 0.2984 | 0.0 |
| 63 | 14.40 | 17.7 | 0.030 | 0.3748 | 0.0 |
| 64 | 15.02 | 17.1 | 0.088 | 0.1971 | 0.0 |
| 65 | 15.12 | 16.9 | 0.138 | 0.1756 | 0.1 |
| 66 | 15.25 | 16.8 | 0.101 | 0.1829 | 0.1 |
| 67 | 15.39 | 16.7 | 0.084 | 0.1239 | 0.1 |
| 68 | 15.70 | 16.4 | 0.091 | 0.1834 | 0.0 |
| 69 | 16.24 | 15.8 | 0.052 | 0.8053 | 0.0 |
| 70 | 16.38 | 15.7 | 0.128 | 0.4676 | 0.0 |
| 71 | 17.71 | 14.4 | 0.033 | 0.5012 | 0.0 |
| 72 | 18.02 | 14.1 | 0.069 | 0.1621 | 0.0 |
| 73 | 18.20 | 13.9 | 0.083 | 0.2644 | 0.0 |
| 74 | 18.23 | 13.9 | 0.091 | 0.2832 | 0.0 |
| 75 | 18.41 | 13.7 | 0.129 | 0.1690 | 0.1 |
| 76 | 18.50 | 13.6 | 0.094 | 0.1684 | 0.0 |
| 77 | 18.73 | 13.4 | 0.038 | 0.3290 | 0.0 |
| 78 | 18.77 | 13.4 | 0.060 | 0.2342 | 0.0 |
| 79 | 19.14 | 13.0 | 0.031 | the rule fails | 0.0 |
| 80 | 19.23 | 13.0 | 0.186 | 0.1208 | 0.2 |
| 81 | 19.40 | 12.8 | 0.177 | 0.1380 | 0.2 |
| 82 | 19.73 | 12.5 | 0.091 | 0.1992 | 0.0 |
| 83 | 19.97 | 12.3 | 0.093 | 0.2001 | 0.0 |
| 84 | 20.30 | 12.0 | 0.146 | 0.1993 | 0.1 |
| 85 | 20.48 | 11.8 | 0.148 | 0.3844 | 0.0 |
| 86 | 20.69 | 11.6 | 0.151 | 0.1792 | 0.1 |
| 87 | 20.80 | 11.5 | 0.111 | 0.1786 | 0.1 |
| 88 | 22.82 | 9.9 | 0.099 | the rule fails | 0.0 |
| 89 | 27.71 | 6.5 | 0.310 | 0.3407 | 0.1 |
| 90 | 28.70 | 5.9 | 0.108 | 0.6878 | 0.0 |
| 91 | 29.40 | 5.5 | 0.139 | 0.4775 | 0.0 |
| 92 | 30.66 | 4.9 | 0.125 | 0.4022 | 0.0 |
| 93 | 30.79 | 4.8 | 0.151 | 0.3006 | 0.0 |
| 94 | 30.95 | 4.7 | 0.173 | 0.2473 | 0.0 |
| 95 | 31.40 | 4.5 | 0.144 | 0.2357 | 0.0 |
| 96 | 31.59 | 4.5 | 0.197 | 0.1782 | 0.1 |
| 97 | 32.04 | 4.3 | 0.102 | 0.4487 | 0.0 |
| 98 | 32.44 | 4.1 | 0.099 | 0.3513 | 0.0 |
| 99 | 32.69 | 4.0 | 0.111 | 0.3351 | 0.0 |
| 100 | 32.75 | 4.0 | 0.133 | 0.4205 | 0.0 |
| 101 | 33.73 | 3.6 | 0.257 | 0.2308 | 0.1 |
| 102 | 33.91 | 3.5 | 0.278 | 0.3334 | 0.1 |
| 103 | 34.06 | 3.5 | 0.353 | 0.2362 | 0.1 |
| 104 | 34.31 | 3.4 | 0.533 | 0.1892 | 0.3 |
| 105 | 34.63 | 3.3 | 0.463 | 0.1576 | 0.3 |
| 106 | 34.89 | 3.2 | 0.403 | 0.2087 | 0.2 |
| 107 | 35.25 | 3.1 | 0.554 | 0.1741 | 0.4 |
| 108 | 36.02 | 2.8 | 0.350 | 0.2417 | 0.1 |
| 109 | 36.90 | 2.6 | 0.912 | 0.1989 | 0.9 |
| 110 | 37.94 | 2.3 | 0.361 | 0.2951 | 0.1 |
| 111 | 39.49 | 2.0 | 0.191 | 0.7955 | 0.0 |

The heat capacity comes to 1.97 MJ/(m³ K), and the last column to 0.752 W/(m K). The mean mode moves at 0.32 km/s and has a width of 0.21 THz, against a mean spacing between branches of 39.57/111 = 0.36 THz. Weighted by the particle conductivity, the median speed is 1.97 km/s, the median lifetime 10 ps and the median mean free path 26 nm.

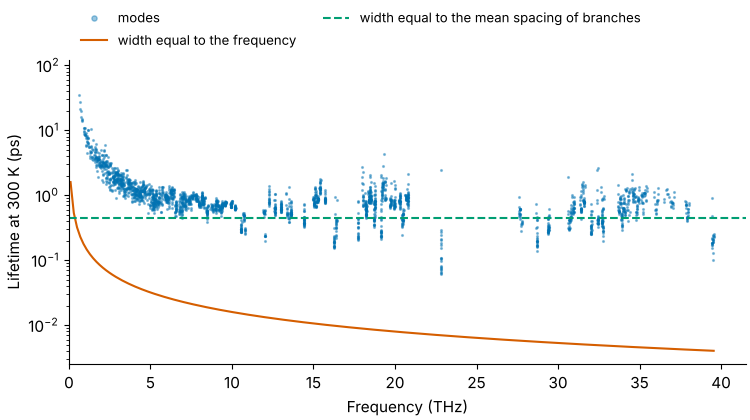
The lifetimes at 300 K of 2,500 modes of S4, picked at random from the mesh's distinct wave vectors. Modes below the dashed line overlap their neighbours, as do some above it where branches crowd. Below the solid line a mode would hardly oscillate, and none of those drawn lies there. The short lifetimes in flat branches from 19.1 THz up are probably artefacts of the rule for isotopes, which fails there.

#### The conductivity

Conductivities are in W/(m K). x, y and z are the Cartesian axes in which the conventional cell's unit vectors are a = (1.000, 0.000, 0.000), b = (−0.239, 0.971, 0.000), c = (−0.087, −0.323, 0.943).

| T (K) | xx | yy | zz | yz | xz | xy | Mean as particles | Mean between branches | Mean in total | Width ÷ frequency, capped at 100%, mean by heat capacity |
| --- | --- | --- | --- | --- | --- | --- | --- | --- | --- | --- |
| 50 | 7.849 | 7.584 | 7.141 | 1.942 | −1.418 | −0.625 | 7.507 | 0.017 | 7.524 | 0.3% |
| 100 | 2.867 | 2.771 | 2.559 | 0.716 | −0.499 | −0.249 | 2.663 | 0.070 | 2.732 | 0.8% |
| 150 | 1.818 | 1.759 | 1.606 | 0.455 | −0.306 | −0.162 | 1.609 | 0.118 | 1.728 | 1.3% |
| 200 | 1.387 | 1.345 | 1.219 | 0.347 | −0.226 | −0.125 | 1.160 | 0.158 | 1.317 | 1.7% |
| 300 | 1.020 | 0.993 | 0.893 | 0.252 | −0.155 | −0.091 | 0.752 | 0.217 | 0.969 | 2.4% |
| 400 | 0.865 | 0.845 | 0.758 | 0.209 | −0.121 | −0.075 | 0.561 | 0.261 | 0.822 | 3.0% |
| 500 | 0.784 | 0.767 | 0.688 | 0.184 | −0.101 | −0.066 | 0.449 | 0.297 | 0.746 | 3.6% |
| 600 | 0.736 | 0.721 | 0.648 | 0.168 | −0.088 | −0.059 | 0.376 | 0.326 | 0.702 | 4.2% |
| 750 | 0.694 | 0.681 | 0.616 | 0.151 | −0.075 | −0.052 | 0.302 | 0.362 | 0.664 | 5.2% |
| 900 | 0.671 | 0.659 | 0.599 | 0.139 | −0.066 | −0.046 | 0.252 | 0.391 | 0.643 | 6.1% |

At 300 K the principal values are 0.673, 0.930 and 1.30, and the terms between branches give 22% of the mean. From 300 to 600 K the mean goes as T to the power −0.47, where particles with a classical heat capacity would give −1. The value at 50 K hangs on few modes, and is the least sure.

With the heat capacity C, the mean conductivity gives the diffusivity κ/C, which sets how fast a change of temperature spreads, and the effusivity √(κC), which sets how much heat a surface takes up.

| T (K) | κ (W/(m K)) | C (MJ/(m³ K)) | Diffusivity (mm²/s) | Effusivity (W √s/(m² K)) |
| --- | --- | --- | --- | --- |
| 100 | 2.73 | 0.891 | 3.07 | 1560 |
| 300 | 0.969 | 1.97 | 0.493 | 1380 |
| 600 | 0.702 | 2.58 | 0.272 | 1340 |

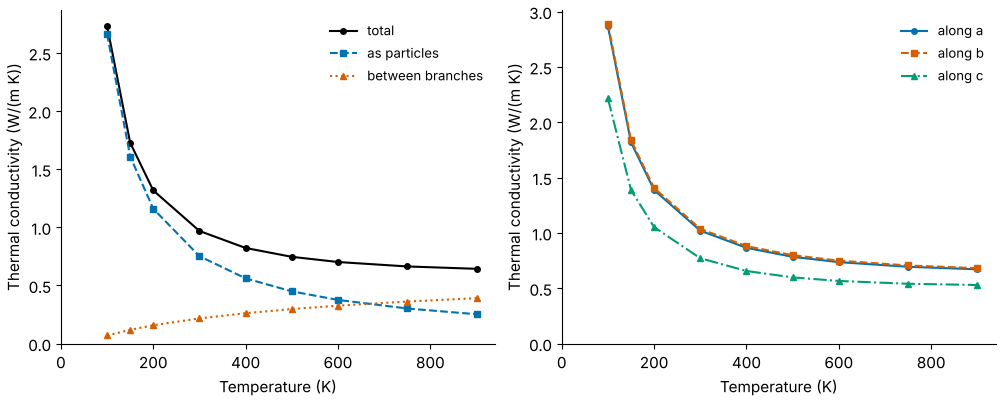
The lattice's thermal conductivity of S4, from the first run (on a mesh, with Lorentzian lines), as the mean over directions with its two parts (left), and in total along the conventional cell's axes (right).

#### Which phonons carry it

| Frequency (THz) | Particle conductivity at 300 K (mW/(m K)) |
| --- | --- |
| 0.00 to 1.98 | 642.9 |
| 1.98 to 3.96 | 75.2 |
| 3.96 to 5.94 | 15.3 |
| 5.94 to 7.92 | 10.0 |
| 7.92 to 9.89 | 3.1 |
| 9.89 to 11.87 | 0.3 |
| 11.87 to 13.85 | 0.8 |
| 13.85 to 15.83 | 0.3 |
| 15.83 to 17.81 | 0.0 |
| 17.81 to 19.79 | 0.7 |
| 19.79 to 21.77 | 0.3 |
| 21.77 to 23.75 | 0.0 |
| 23.75 to 25.72 | 0.0 |
| 25.72 to 27.70 | 0.1 |
| 27.70 to 29.68 | 0.1 |
| 29.68 to 31.66 | 0.2 |
| 31.66 to 33.64 | 0.0 |
| 33.64 to 35.62 | 1.5 |
| 35.62 to 37.60 | 1.0 |
| 37.60 to 39.58 | 0.1 |

| Mean free path up to (nm) | Share of the particle conductivity |
| --- | --- |
| 0.24 | 0.9% |
| 0.48 | 2.9% |
| 0.96 | 6.3% |
| 1.9 | 11.5% |
| 3.9 | 18.7% |
| 7.7 | 25.3% |
| 15 | 38.9% |
| 31 | 58.4% |
| 62 | 92.4% |

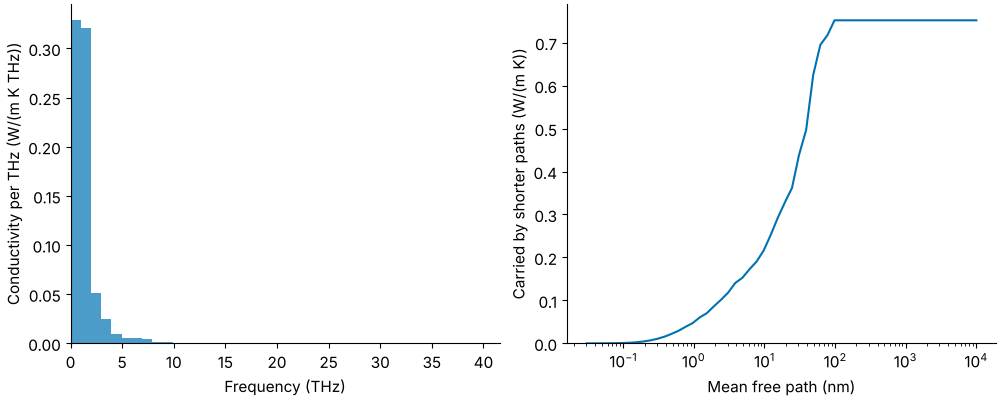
Which phonons of S4 carry the particle part of the conductivity at 300 K, by frequency (left) and accumulated over mean free path (right). Half of it comes from under 1.0 THz, and half from paths shorter than 26 nm.

Walls a distance L apart add a rate of about v/L to each mode. This is the mean conductivity with them, taking the terms between branches as unchanged, beside that of an isotopically pure crystal.

| T (K) | Large crystal | L = 10 nm | L = 30 nm | L = 100 nm | L = 1,000 nm | No isotopes |
| --- | --- | --- | --- | --- | --- | --- |
| 100 | 2.73 | 0.575 | 0.974 | 1.56 | 2.48 | 2.74 |
| 300 | 0.969 | 0.515 | 0.666 | 0.819 | 0.948 | 0.973 |
| 600 | 0.702 | 0.528 | 0.602 | 0.660 | 0.697 | 0.706 |

#### Convergence

At 300 K, as means over directions in W/(m K):

| Run | Wave vectors | Range of the constants (Å) | As particles | Between branches | Total |
| --- | --- | --- | --- | --- | --- |
| Main | 125 | 5.03 | 0.752 | 0.217 | 0.969 |
| Coarser mesh | 48 | 5.03 | 0.608 | 0.220 | 0.828 |
| Coarser mesh and shorter range | 48 | 4.13 | 0.607 | 0.223 | 0.831 |

The runs' differences give an error bar on the mean at 300 K. Where the finer mesh gives more, what a mesh misses is taken to go as its spacing.

| Source | Arithmetic | Change (W/(m K)) |
| --- | --- | --- |
| Mesh, carried on to an endless one | (0.969 − 0.828)/(∛(125/48) − 1) | 0.375 |
| Range of the constants | 0.831 − 0.828 | 0.003 |

The root of the sum of their squares is 0.375 W/(m K).

A finite mesh misses the longest sound waves, and relaxation times treat collisions that keep the crystal momentum as if they resisted the flow. Both tend to make the value too low, and leaving out four-phonon scattering and defects makes it too high.

### The polymorph's values

At 300 K the mean is 1.0 ± 0.4 W/(m K). That bar is the mean's alone, and covers the mesh and the range of the third-order constants, but those constants weren't tested against DFT for S4. It doesn't cover the harmonic supercell's size, four-phonon scattering, the shift of frequencies with temperature or defects, which may matter more.

At 300 K S4 conducts 1.02, 1.04 and 0.771 W/(m K) along its conventional axes a, b and c. Half of its particle part comes from mean free paths under 26 nm, and grains of 30 nm would bring the mean down to 0.666 W/(m K).

In S4 a coarser mesh changes the value at 300 K by −14%, so it isn't converged to better than that. This is the lattice's part alone. If it is a metal, as in the DFT that relaxed it, the electrons carry heat too and scatter the phonons, and both are left out. The potential has no spins, so magnetic order, its heat capacity and its coupling to the lattice are left out. No separate long-range electric term is added to the phonons, so the splitting of longitudinal from transverse optical modes is missing at Γ and rough near it. The values are for a perfect crystal, and assume that the phase survives at each temperature.

Relaxed in the learned potential, S4 has the same structure as S10, with no atom over 0.01 Å from its counterpart. So these values are that one structure's, and can't tell those polymorphs apart.



## Powder patterns and thermal motion of polymorph S4

DFT here is VASP in r²SCAN+rVV10.

The phonons here are calculated in the learned interatomic potential that was used for the structure search.

A powder pattern is how a laboratory would recognise the phase. The lines' places follow from the cell by Bragg's law, λ = 2d sin θ, and their strengths from the structure factor F = Σ f·exp(−2π² g·U·g)·exp(2πi g·r), summed over the atoms. Here g is the reciprocal vector of length 1/d, r an atom's place, U its tensor of mean square displacements, and f its scattering strength. For X-rays f starts at the atomic number and falls with sin θ/λ, and for neutrons it's a fixed length, which doesn't grow with the atomic number. Both come from standard tables for neutral, natural atoms. The wavelength is set to λ = 1.5406 Å (copper Kα₁) throughout.

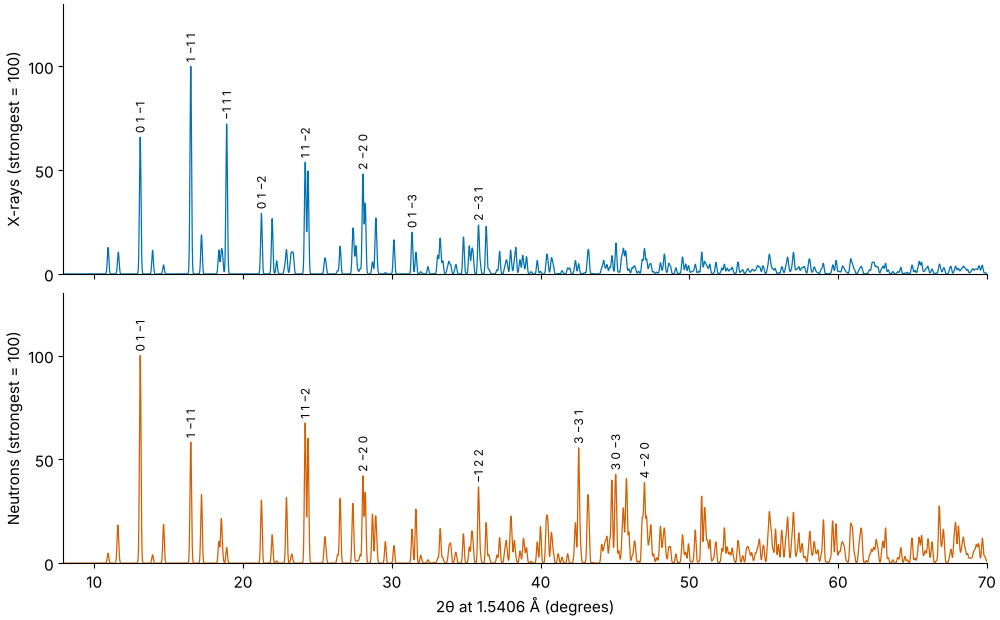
The calculated powder pattern of S4, for X-rays (top) and neutrons (bottom). Lines are given a full width of 0.12°, and some strong peaks are labelled, in the conventional cell of S4, by the reflection that adds the most at their top.

### Polymorph S4

DFT's static cell, in P1, has a = 7.918, b = 8.313 and c = 8.525 Å, with α = 107.2°, β = 94.2° and γ = 104.3°. The thermal strain comes from the learned potential's phonons in twelve strained cells. To first order it is the elastic compliance times Σ E·γ/V, where E is a mode's energy with its zero-point part, γ its Grüneisen tensor and V the volume. At 300 K that gives 0.35%, 0.22% and 0.61% along a, b and c. The cell then has a = 7.945, b = 8.331 and c = 8.577 Å, with α = 107.2°, β = 94.2° and γ = 104.2°, which is 1.2% larger in volume. The fractional coordinates are left as DFT's.

#### Thermal motion

An atom of mass m has U = Σ E·e·e*/(m·ω²), averaged over the mesh's wave vectors and summed over the branches, where E is a mode's energy with its zero-point part and e the atom's part of its eigenvector. These come from the learned potential's harmonic phonons, on a mesh of 8×8×8. A finite mesh misses a little of the longest waves' motion. At 300 K the distinct sites have the following, in Å², with B = 8π²U for the mean.

| Element and Wyckoff letter | x | y | z | Least U | Middle | Greatest | Mean U | B |
| --- | --- | --- | --- | --- | --- | --- | --- | --- |
| O a | 0.1707 | 0.9683 | 0.6015 | 0.0060 | 0.0089 | 0.0183 | 0.0111 | 0.87 |
| O a | 0.1491 | 0.5269 | 0.2246 | 0.0063 | 0.0111 | 0.0191 | 0.0122 | 0.96 |
| O a | 0.6003 | 0.1063 | 0.7161 | 0.0073 | 0.0114 | 0.0315 | 0.0168 | 1.32 |
| O a | 0.2817 | 0.9468 | 0.9807 | 0.0075 | 0.0109 | 0.0181 | 0.0121 | 0.96 |
| O a | 0.8474 | 0.6406 | 0.9548 | 0.0072 | 0.0100 | 0.0183 | 0.0118 | 0.93 |
| O a | 0.8685 | 0.9121 | 0.2340 | 0.0081 | 0.0112 | 0.0195 | 0.0129 | 1.02 |
| O a | 0.6294 | 0.5214 | 0.7133 | 0.0085 | 0.0118 | 0.0205 | 0.0136 | 1.07 |
| O a | 0.3364 | 0.3614 | 0.0876 | 0.0081 | 0.0144 | 0.0340 | 0.0189 | 1.49 |
| O a | 0.9128 | 0.2620 | 0.8108 | 0.0077 | 0.0111 | 0.0199 | 0.0129 | 1.02 |
| O a | 0.0872 | 0.1967 | 0.5243 | 0.0052 | 0.0126 | 0.0158 | 0.0112 | 0.88 |
| O a | 0.9048 | 0.6921 | 0.3620 | 0.0055 | 0.0107 | 0.0188 | 0.0117 | 0.92 |
| O a | 0.5075 | 0.9708 | 0.2036 | 0.0075 | 0.0089 | 0.0179 | 0.0114 | 0.90 |
| O a | 0.3645 | 0.1467 | 0.4721 | 0.0057 | 0.0090 | 0.0149 | 0.0099 | 0.78 |
| O a | 0.7536 | 0.9057 | 0.4819 | 0.0061 | 0.0077 | 0.0123 | 0.0087 | 0.69 |
| O a | 0.4084 | 0.8282 | 0.4523 | 0.0058 | 0.0087 | 0.0130 | 0.0092 | 0.72 |
| O a | 0.3583 | 0.6901 | 0.0003 | 0.0063 | 0.0118 | 0.0221 | 0.0134 | 1.06 |
| O a | 0.6866 | 0.3093 | 0.9887 | 0.0063 | 0.0175 | 0.0182 | 0.0140 | 1.11 |
| O a | 0.3459 | 0.4302 | 0.3851 | 0.0114 | 0.0130 | 0.0296 | 0.0180 | 1.42 |
| O a | 0.7756 | 0.0435 | 0.9272 | 0.0060 | 0.0131 | 0.0208 | 0.0133 | 1.05 |
| O a | 0.6248 | 0.6648 | 0.2247 | 0.0060 | 0.0105 | 0.0193 | 0.0119 | 0.94 |
| O a | 0.0908 | 0.2209 | 0.1883 | 0.0058 | 0.0150 | 0.0281 | 0.0163 | 1.29 |
| O a | 0.8941 | 0.7666 | 0.7400 | 0.0076 | 0.0104 | 0.0180 | 0.0120 | 0.95 |
| O a | 0.3129 | 0.2724 | 0.7587 | 0.0062 | 0.0185 | 0.0216 | 0.0154 | 1.22 |
| O a | 0.1888 | 0.8432 | 0.1964 | 0.0075 | 0.0094 | 0.0124 | 0.0098 | 0.77 |
| S a | 0.7866 | 0.7934 | 0.3202 | 0.0047 | 0.0062 | 0.0095 | 0.0068 | 0.54 |
| S a | 0.3380 | 0.8607 | 0.0946 | 0.0054 | 0.0065 | 0.0097 | 0.0072 | 0.57 |
| S a | 0.8238 | 0.5958 | 0.7657 | 0.0052 | 0.0077 | 0.0106 | 0.0078 | 0.62 |
| S a | 0.2377 | 0.3805 | 0.2262 | 0.0048 | 0.0087 | 0.0127 | 0.0087 | 0.69 |
| S a | 0.7442 | 0.1801 | 0.8643 | 0.0057 | 0.0064 | 0.0088 | 0.0070 | 0.55 |
| S a | 0.2378 | 0.1503 | 0.5930 | 0.0044 | 0.0060 | 0.0090 | 0.0065 | 0.51 |
| S a | 0.1586 | 0.5910 | 0.5846 | 0.0060 | 0.0100 | 0.0105 | 0.0089 | 0.70 |
| S a | 0.7520 | 0.2760 | 0.4336 | 0.0065 | 0.0100 | 0.0145 | 0.0103 | 0.81 |
| Yb a | 0.9946 | 0.9457 | 0.0204 | 0.0054 | 0.0076 | 0.0085 | 0.0072 | 0.57 |
| Yb a | 0.5271 | 0.4950 | 0.9560 | 0.0051 | 0.0069 | 0.0111 | 0.0077 | 0.61 |
| Os a | 0.1700 | 0.7408 | 0.4129 | 0.0045 | 0.0051 | 0.0077 | 0.0057 | 0.45 |
| Os a | 0.5775 | 0.0446 | 0.4659 | 0.0045 | 0.0051 | 0.0078 | 0.0058 | 0.46 |
| Os a | 0.9711 | 0.3966 | 0.6434 | 0.0054 | 0.0058 | 0.0080 | 0.0064 | 0.51 |

| T (K) | Mean U of O | Mean U of S | Mean U of Yb | Mean U of Os |
| --- | --- | --- | --- | --- |
| 0 | 0.0037 | 0.0019 | 0.0011 | 0.0009 |
| 100 | 0.0057 | 0.0033 | 0.0027 | 0.0022 |
| 200 | 0.0091 | 0.0055 | 0.0050 | 0.0040 |
| 300 | 0.0128 | 0.0079 | 0.0074 | 0.0060 |
| 400 | 0.0167 | 0.0103 | 0.0099 | 0.0079 |
| 600 | 0.0246 | 0.0153 | 0.0147 | 0.0119 |
| 900 | 0.0366 | 0.0227 | 0.0221 | 0.0178 |

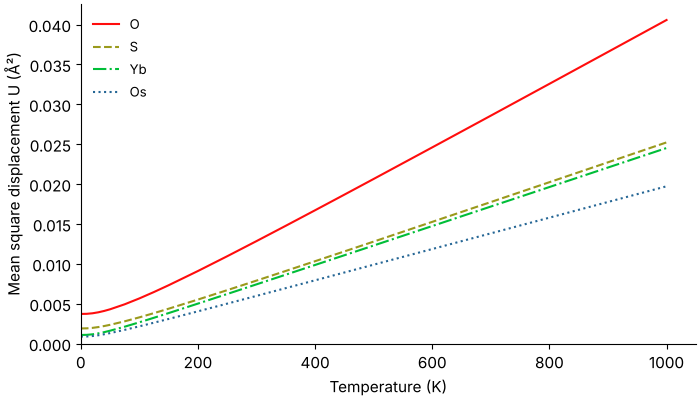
The harmonic mean square displacement along one direction in S4, averaged over directions and over each element's atoms. What remains at 0 K is zero-point motion.

#### The strongest X-ray line, worked through

For 1 −1 1, d = 5.3714 Å, so 2θ = 16.49° and sin θ/λ = 0.0931 per Å. Each element's sum is over its atoms in the calculated cell of 37, and holds their phases and thermal factors.

| Element | f (electrons) | Sum, real part | Imaginary part |
| --- | --- | --- | --- |
| O | 7.34 | −0.355 | 0.124 |
| S | 14.39 | 0.661 | 0.749 |
| Yb | 66.35 | 1.893 | 0.345 |
| Os | 72.36 | 1.739 | 0.134 |

Adding f times each sum gives |F| = 262.1 electrons. The line's strength is |F|² times the number of equivalent reflections, 2, times the Lorentz and polarisation factor (1 + cos²2θ)/(sin²θ·cos θ) = 94.3. Neutrons have the same form without the factor 1 + cos²2θ.

#### Lines

From 2θ = 3.1° to 70°, 384 distinct reflections reach 1% of the strongest for X-rays or for neutrons. These are the 150 strongest. Reflections that overlap are listed apart.

| h k l | d (Å) | 2θ (°) | Equivalents | X-ray F (electrons) | X-ray strength (strongest = 100) | Neutron F (fm) | Neutron strength (strongest = 100) |
| --- | --- | --- | --- | --- | --- | --- | --- |
| 0 0 1 | 8.0881 | 10.93 | 2 | 61.6 | 12.7 | 8.1 | 4.7 |
| 0 1 0 | 7.6358 | 11.58 | 2 | 29.2 | 2.5 | 15.3 | 14.9 |
| 1 0 0 | 7.6040 | 11.63 | 2 | 54.4 | 8.8 | 8.8 | 4.9 |
| 0 1 −1 | 6.7572 | 13.09 | 2 | 168.2 | 65.9 | 44.7 | 100.0 |
| 1 −1 0 | 6.3549 | 13.92 | 2 | 74.3 | 11.3 | 9.5 | 4.0 |
| 1 0 −1 | 6.0375 | 14.66 | 2 | 48.4 | 4.3 | 21.6 | 18.6 |
| 1 −1 1 | 5.3714 | 16.49 | 2 | 262.1 | 100.0 | 42.8 | 58.2 |
| 1 0 1 | 5.1483 | 17.21 | 2 | 118.9 | 18.8 | 33.6 | 33.0 |
| 0 1 1 | 4.8239 | 18.38 | 2 | 99.4 | 11.5 | 20.0 | 10.3 |
| 1 1 −1 | 4.7818 | 18.54 | 2 | 91.2 | 9.5 | 28.4 | 20.4 |
| 1 1 0 | 4.7603 | 18.62 | 2 | 81.5 | 7.5 | 12.3 | 3.8 |
| −1 1 1 | 4.6913 | 18.90 | 2 | 256.3 | 72.2 | 17.7 | 7.6 |
| 0 1 −2 | 4.1803 | 21.24 | 2 | 184.0 | 29.3 | 39.6 | 30.4 |
| 0 0 2 | 4.0441 | 21.96 | 2 | 181.9 | 26.7 | 27.4 | 13.6 |
| 0 2 −1 | 3.9899 | 22.26 | 2 | 90.0 | 6.4 | 7.7 | 1.0 |
| 1 −2 0 | 3.8769 | 22.92 | 2 | 122.8 | 11.1 | 43.4 | 31.4 |
| 0 2 0 | 3.8179 | 23.28 | 2 | 101.7 | 7.4 | 15.8 | 4.1 |
| 2 0 0 | 3.8020 | 23.38 | 2 | 112.4 | 8.9 | 5.6 | 0.5 |
| 1 1 −2 | 3.6783 | 24.18 | 2 | 263.6 | 45.8 | 64.7 | 63.1 |
| 2 0 −1 | 3.6718 | 24.22 | 2 | 128.5 | 10.9 | 20.3 | 6.2 |
| 1 1 1 | 3.6490 | 24.37 | 2 | 268.4 | 46.7 | 62.1 | 57.1 |
| 2 −1 1 | 3.4920 | 25.49 | 2 | 96.7 | 5.5 | 27.7 | 10.4 |
| 1 0 2 | 3.3570 | 26.53 | 2 | 157.1 | 13.4 | 49.7 | 31.2 |
| 1 2 −1 | 3.2559 | 27.37 | 2 | 162.0 | 13.3 | 45.0 | 24.1 |
| 2 0 1 | 3.2485 | 27.43 | 2 | 163.5 | 13.5 | 27.4 | 8.9 |
| 1 −2 2 | 3.2304 | 27.59 | 2 | 163.9 | 13.4 | 8.5 | 0.8 |
| 2 −2 0 | 3.1775 | 28.06 | 2 | 312.3 | 46.9 | 60.1 | 40.9 |
| 2 1 −1 | 3.1598 | 28.22 | 2 | 265.8 | 33.6 | 54.8 | 33.6 |
| 2 −2 1 | 3.1075 | 28.70 | 2 | 112.7 | 5.8 | 46.6 | 23.6 |
| 0 2 1 | 3.0866 | 28.90 | 2 | 158.6 | 11.4 | 38.1 | 15.5 |
| 1 2 0 | 3.0821 | 28.95 | 2 | 193.7 | 16.9 | 28.1 | 8.4 |
| 2 0 −2 | 3.0187 | 29.57 | 2 | 39.2 | 0.7 | 31.7 | 10.3 |
| 1 2 −2 | 2.9621 | 30.15 | 2 | 199.5 | 16.4 | 29.3 | 8.5 |
| 0 1 −3 | 2.8499 | 31.36 | 2 | 230.2 | 20.1 | 42.2 | 16.3 |
| −2 2 1 | 2.8272 | 31.62 | 2 | 158.9 | 9.4 | 51.6 | 24.1 |
| 1 1 2 | 2.7052 | 33.09 | 2 | 160.8 | 8.7 | 16.7 | 2.3 |
| 0 3 −1 | 2.6915 | 33.26 | 2 | 211.7 | 15.0 | 43.6 | 15.6 |
| 3 −1 0 | 2.6375 | 33.96 | 2 | 113.9 | 4.1 | 32.5 | 8.4 |
| 1 −3 2 | 2.5749 | 34.81 | 2 | 117.2 | 4.2 | 38.2 | 11.0 |
| 2 0 2 | 2.5742 | 34.82 | 2 | 213.0 | 13.7 | 20.4 | 3.1 |
| −3 1 1 | 2.5471 | 35.21 | 2 | 196.2 | 11.4 | 30.0 | 6.7 |
| 3 0 −1 | 2.5359 | 35.37 | 2 | 130.5 | 5.0 | 34.0 | 8.5 |
| 1 −2 3 | 2.5292 | 35.46 | 2 | 169.5 | 8.4 | 33.3 | 8.1 |
| 2 −3 1 | 2.5047 | 35.82 | 2 | 231.8 | 15.3 | 46.1 | 15.3 |
| −1 2 2 | 2.5037 | 35.84 | 2 | 169.2 | 8.1 | 54.6 | 21.4 |
| 3 −1 1 | 2.4697 | 36.35 | 2 | 280.2 | 21.6 | 52.7 | 19.4 |
| 0 2 2 | 2.4120 | 37.25 | 2 | 204.6 | 10.9 | 42.9 | 12.3 |
| −1 1 3 | 2.3669 | 37.99 | 2 | 209.5 | 11.0 | 54.0 | 18.8 |
| 1 3 −1 | 2.3620 | 38.07 | 2 | 81.2 | 1.6 | 41.1 | 10.9 |
| 2 1 −3 | 2.3519 | 38.24 | 2 | 152.3 | 5.7 | 40.9 | 10.6 |
| −2 2 2 | 2.3457 | 38.34 | 2 | 222.0 | 12.1 | 18.1 | 2.1 |
| 3 0 −2 | 2.3192 | 38.80 | 2 | 180.7 | 7.8 | 15.2 | 1.4 |
| 1 3 −2 | 2.3042 | 39.06 | 2 | 187.9 | 8.3 | 34.5 | 7.3 |
| −3 1 2 | 2.2640 | 39.78 | 2 | 169.6 | 6.5 | 41.4 | 10.2 |
| 0 3 −3 | 2.2524 | 40.00 | 2 | 72.7 | 1.2 | 54.8 | 17.7 |
| 1 3 0 | 2.2321 | 40.38 | 2 | 64.2 | 0.9 | 38.9 | 8.8 |
| 0 3 1 | 2.2291 | 40.43 | 2 | 167.0 | 6.1 | 37.1 | 8.0 |
| 3 1 0 | 2.2257 | 40.50 | 2 | 128.0 | 3.6 | 46.9 | 12.7 |
| 2 −1 3 | 2.2150 | 40.70 | 2 | 101.8 | 2.2 | 34.8 | 6.9 |
| 2 −2 3 | 2.2125 | 40.75 | 2 | 166.2 | 5.9 | 40.6 | 9.4 |
| 0 1 −4 | 2.1340 | 42.32 | 2 | 109.7 | 2.4 | 37.9 | 7.6 |
| 2 2 −3 | 2.1320 | 42.36 | 2 | 151.2 | 4.5 | 49.7 | 13.1 |
| 3 −3 1 | 2.1225 | 42.56 | 2 | 159.4 | 4.9 | 101.5 | 54.2 |
| 2 2 1 | 2.1168 | 42.68 | 2 | 30.5 | 0.2 | 35.9 | 6.7 |
| 1 3 −3 | 2.0942 | 43.16 | 2 | 192.5 | 7.0 | 67.2 | 23.2 |
| 1 1 3 | 2.0908 | 43.24 | 2 | 175.5 | 5.8 | 56.3 | 16.2 |
| 2 0 3 | 2.0513 | 44.11 | 2 | 123.0 | 2.7 | 42.2 | 8.8 |
| 1 −4 2 | 2.0407 | 44.35 | 2 | 100.3 | 1.8 | 42.8 | 9.0 |
| 1 0 −4 | 2.0358 | 44.47 | 2 | 157.1 | 4.3 | 49.7 | 12.1 |
| 3 1 1 | 2.0281 | 44.64 | 2 | 134.6 | 3.2 | 46.2 | 10.3 |
| 0 0 4 | 2.0220 | 44.79 | 2 | 161.4 | 4.5 | 81.2 | 31.8 |
| 1 2 −4 | 2.0204 | 44.82 | 2 | 168.5 | 4.9 | 45.6 | 10.0 |
| 3 0 −3 | 2.0125 | 45.01 | 2 | 89.0 | 1.4 | 70.2 | 23.5 |
| 1 −2 4 | 2.0104 | 45.06 | 2 | 160.8 | 4.4 | 41.6 | 8.2 |
| 3 0 2 | 2.0093 | 45.08 | 2 | 105.0 | 1.9 | 55.5 | 14.7 |
| 1 −1 4 | 2.0089 | 45.09 | 2 | 175.2 | 5.2 | 41.0 | 8.0 |
| −1 2 3 | 1.9925 | 45.49 | 2 | 116.3 | 2.3 | 42.7 | 8.6 |
| 1 3 1 | 1.9891 | 45.57 | 2 | 191.9 | 6.1 | 61.9 | 17.9 |
| 1 −4 0 | 1.9882 | 45.59 | 2 | 182.4 | 5.5 | 37.4 | 6.5 |
| −3 3 1 | 1.9830 | 45.72 | 2 | 242.4 | 9.7 | 54.3 | 13.7 |
| 2 3 −1 | 1.9802 | 45.79 | 2 | 126.4 | 2.6 | 74.1 | 25.5 |
| 4 −1 0 | 1.9798 | 45.80 | 2 | 31.2 | 0.2 | 44.6 | 9.2 |
| −1 3 2 | 1.9738 | 45.94 | 2 | 120.8 | 2.4 | 56.2 | 14.6 |
| −4 1 1 | 1.9598 | 46.29 | 2 | 142.5 | 3.3 | 40.1 | 7.3 |
| 2 −4 0 | 1.9385 | 46.83 | 2 | 190.5 | 5.7 | 62.4 | 17.4 |
| 2 1 −4 | 1.9354 | 46.91 | 2 | 74.1 | 0.9 | 42.0 | 7.8 |
| 4 −2 0 | 1.9322 | 46.99 | 2 | 275.4 | 11.8 | 89.8 | 35.7 |
| −2 3 2 | 1.9273 | 47.12 | 2 | 93.6 | 1.4 | 41.3 | 7.5 |
| 0 2 3 | 1.9266 | 47.13 | 2 | 187.8 | 5.4 | 55.9 | 13.8 |
| 4 0 −1 | 1.9195 | 47.32 | 2 | 156.5 | 3.7 | 43.4 | 8.3 |
| 0 3 −4 | 1.9156 | 47.42 | 2 | 150.1 | 3.4 | 58.4 | 14.9 |
| 1 −4 3 | 1.8913 | 48.07 | 2 | 185.9 | 5.1 | 60.8 | 15.8 |
| 1 −3 4 | 1.8853 | 48.23 | 2 | 103.5 | 1.6 | 45.3 | 8.7 |
| 3 2 0 | 1.8819 | 48.32 | 2 | 211.7 | 6.5 | 43.6 | 8.0 |
| 0 4 −3 | 1.8713 | 48.61 | 2 | 183.6 | 4.8 | 40.9 | 7.0 |
| 3 −2 3 | 1.8672 | 48.73 | 2 | 159.3 | 3.6 | 42.2 | 7.4 |
| 2 2 −4 | 1.8392 | 49.52 | 2 | 173.4 | 4.1 | 45.5 | 8.4 |
| 2 2 2 | 1.8245 | 49.95 | 2 | 155.9 | 3.3 | 46.3 | 8.6 |
| −1 4 1 | 1.8099 | 50.38 | 2 | 120.8 | 1.9 | 46.2 | 8.4 |
| 2 1 3 | 1.8084 | 50.42 | 2 | 155.1 | 3.2 | 48.1 | 9.1 |
| 3 2 −3 | 1.7949 | 50.83 | 2 | 217.9 | 6.2 | 86.9 | 29.4 |
| −2 1 4 | 1.7888 | 51.01 | 2 | 176.7 | 4.0 | 64.5 | 16.0 |
| −2 4 1 | 1.7867 | 51.08 | 2 | 83.8 | 0.9 | 51.2 | 10.1 |
| 3 1 2 | 1.7819 | 51.23 | 2 | 131.4 | 2.2 | 49.1 | 9.3 |
| 4 1 −1 | 1.7768 | 51.39 | 2 | 164.1 | 3.4 | 51.1 | 9.9 |
| 1 4 −3 | 1.7510 | 52.20 | 2 | 152.4 | 2.8 | 43.1 | 6.9 |
| 4 −2 2 | 1.7460 | 52.36 | 2 | 196.0 | 4.7 | 67.7 | 16.9 |
| 3 2 1 | 1.7299 | 52.88 | 2 | 162.3 | 3.1 | 43.8 | 7.0 |
| 0 1 −5 | 1.6985 | 53.94 | 2 | 142.5 | 2.3 | 43.7 | 6.7 |
| −3 4 1 | 1.6764 | 54.71 | 2 | 63.7 | 0.4 | 48.2 | 8.0 |
| −4 1 3 | 1.6608 | 55.27 | 2 | 154.6 | 2.6 | 49.3 | 8.2 |
| 1 −5 2 | 1.6581 | 55.36 | 2 | 222.6 | 5.3 | 63.2 | 13.5 |
| 3 3 −2 | 1.6570 | 55.40 | 2 | 207.2 | 4.6 | 58.8 | 11.7 |
| 1 −5 1 | 1.6543 | 55.50 | 2 | 138.0 | 2.0 | 63.3 | 13.5 |
| 1 −2 5 | 1.6461 | 55.80 | 2 | 54.0 | 0.3 | 59.9 | 12.0 |
| 3 −4 3 | 1.6410 | 55.99 | 2 | 70.7 | 0.5 | 52.1 | 9.0 |
| 1 0 −5 | 1.6358 | 56.19 | 2 | 101.2 | 1.1 | 45.6 | 6.9 |
| 2 −5 1 | 1.6351 | 56.21 | 2 | 133.1 | 1.8 | 47.0 | 7.3 |
| 0 3 −5 | 1.6255 | 56.57 | 2 | 167.3 | 2.8 | 52.2 | 8.9 |
| 4 1 1 | 1.6243 | 56.62 | 2 | 194.9 | 3.9 | 49.9 | 8.1 |
| 0 0 5 | 1.6176 | 56.87 | 2 | 147.7 | 2.2 | 49.3 | 7.9 |
| 2 −4 4 | 1.6152 | 56.97 | 2 | 171.0 | 2.9 | 55.1 | 9.8 |
| 2 4 −1 | 1.6139 | 57.02 | 2 | 203.0 | 4.1 | 49.2 | 7.8 |
| 0 5 −2 | 1.6126 | 57.07 | 2 | 130.8 | 1.7 | 45.7 | 6.7 |
| 3 −2 4 | 1.6050 | 57.36 | 2 | 151.6 | 2.3 | 56.4 | 10.2 |
| −2 4 2 | 1.5993 | 57.59 | 2 | 138.0 | 1.9 | 46.8 | 7.0 |
| −3 3 3 | 1.5638 | 59.02 | 2 | 208.4 | 4.0 | 77.7 | 18.5 |
| 3 2 2 | 1.5494 | 59.62 | 2 | 175.3 | 2.8 | 73.6 | 16.3 |
| 4 −3 3 | 1.5442 | 59.85 | 2 | 176.3 | 2.8 | 65.7 | 12.9 |
| 0 4 2 | 1.5433 | 59.88 | 2 | 215.4 | 4.2 | 48.7 | 7.1 |
| 5 −2 1 | 1.5356 | 60.22 | 2 | 82.9 | 0.6 | 47.2 | 6.6 |
| 1 0 5 | 1.5336 | 60.30 | 2 | 187.0 | 3.1 | 49.2 | 7.2 |
| −5 1 2 | 1.5217 | 60.82 | 2 | 156.3 | 2.1 | 48.0 | 6.7 |
| 5 0 0 | 1.5208 | 60.86 | 2 | 225.8 | 4.4 | 57.2 | 9.5 |
| −1 1 5 | 1.5182 | 60.98 | 2 | 190.0 | 3.1 | 61.8 | 11.1 |
| 1 5 −2 | 1.5076 | 61.45 | 2 | 138.5 | 1.6 | 52.4 | 7.9 |
| 2 −3 5 | 1.5058 | 61.53 | 2 | 161.9 | 2.2 | 56.4 | 9.1 |
| 5 0 −2 | 1.5041 | 61.61 | 2 | 152.7 | 2.0 | 51.3 | 7.5 |
| −5 3 1 | 1.4702 | 63.19 | 2 | 221.6 | 3.9 | 52.0 | 7.5 |
| 0 5 −4 | 1.4702 | 63.19 | 2 | 107.6 | 0.9 | 56.9 | 8.9 |
| 1 4 2 | 1.4342 | 64.97 | 2 | 152.4 | 1.7 | 49.1 | 6.4 |
| 1 5 0 | 1.4221 | 65.60 | 2 | 214.7 | 3.4 | 52.6 | 7.2 |
| 4 3 −2 | 1.4085 | 66.31 | 2 | 140.1 | 1.4 | 50.4 | 6.6 |
| 4 −2 4 | 1.3996 | 66.79 | 2 | 180.6 | 2.3 | 84.8 | 18.4 |
| 3 4 −3 | 1.3988 | 66.83 | 2 | 159.6 | 1.8 | 60.4 | 9.3 |
| −4 2 4 | 1.3943 | 67.07 | 2 | 151.8 | 1.6 | 71.6 | 13.0 |
| 3 −3 5 | 1.3812 | 67.79 | 2 | 107.5 | 0.8 | 64.2 | 10.3 |
| 2 −6 2 | 1.3792 | 67.91 | 2 | 162.1 | 1.8 | 78.1 | 15.3 |
| 4 3 −3 | 1.3758 | 68.09 | 2 | 117.5 | 0.9 | 61.8 | 9.5 |
| 2 −6 1 | 1.3700 | 68.42 | 2 | 216.7 | 3.1 | 62.8 | 9.8 |

### Limits

Texture, absorption, anomalous scattering and diffuse scattering are left out. The neutron pattern is the nuclei's alone, with no magnetic lines. No separate long-range electric term is added to the phonons, so the splitting of longitudinal from transverse optical modes is missing at Γ and rough near it.

DFT did not finish relaxing S4, so its peaks' angles, and their shifts in the learned potential's cell, are for a cell that isn't at DFT's minimum.

Relaxed in the learned potential, S4 has the same structure as S10, with no atom over 0.01 Å from its counterpart. So the thermal motion and expansion here are that one structure's, and can't tell those polymorphs apart.

## Optical properties of Yb2Os3S8O24 in polymorph S4

It is one ordered structure, in space group P1.

#### Set-up

The cell has 37 atoms, and these vectors in Å, which fix the axes x, y and z and all fractional coordinates: a₁ = (7.9176, -0.0437, 0.0425); a₂ = (-2.0093, 8.0660, -0.0036); a₃ = (-0.6808, -2.7616, 8.0367). The ground state is that of r²SCAN+rVV10 in VASP, at 600 eV on a 5×5×4 mesh, with 288 valence electrons. A Hubbard U − J of 5.7 eV on the f shell of Yb and 1.4 eV on the d shell of Os is added, as calculated in VASP for this composition (for Yb chosen within the range tried to match HSE06's gap; for Os chosen within the range tried to match half of HSE06's gap), and the structure is kept as it was relaxed, without a U and with the relaxation's own spins. That relaxation ended with no gap. The spins are in the lowest collinear order that was found for a cell of 37 atoms, with opposed sublattices.

```
       N       E                     dE             d eps       ncg     rms          rms(c)
DAV:   1    -0.481945630435E+03   -0.48195E+03   -0.22640E-04 68835   0.779E-02    0.138E-01
DAV:   2    -0.481945631084E+03   -0.64975E-06   -0.95047E-06 36915   0.194E-02    0.125E-01
DAV:   3    -0.481945633697E+03   -0.26128E-05   -0.12250E-05 33960   0.554E-02    0.625E-02
DAV:   4    -0.481945635270E+03   -0.15731E-05   -0.30278E-06 33795   0.301E-02    0.403E-02
DAV:   5    -0.481945635135E+03    0.13466E-06   -0.58039E-06 33855   0.212E-02
   1 F= -.48194564E+03 E0= -.48194563E+03  d E =-.303402E-05  mag=    -2.0000
```

Its density was then held while many empty bands were found on other meshes. ε₂ is the sum of the squared dipoles of all the vertical transitions at each energy, broadened by Gaussians of 0.1 eV, since tetrahedra need too much memory in so large a cell. This treats electrons and holes as independent, so it has no excitons, no local fields and no transitions that need a phonon. These are the optical run's main settings.

```
ENCUT = 600
NBANDS = 298
ISMEAR = 0
SIGMA = 0.1
ISPIN = 2
LDAU = True
LDAUL = -1 -1 3 2
LDAUU = 0.0 0.0 5.7 1.4
METAGGA = R2SCAN
LUSE_VDW = True
BPARAM = 11.95
CPARAM = 0.0093
ICHARG = 11
LOPTICS = True
OMEGAMAX = 120
NEDOS = 12001
CSHIFT = 1e-06
```

#### Convergence

Both meshes are moved off Γ by half a step, along each axis that has more than one point. A point that lies right on a light band's edge gives that edge too much weight, and here the edge is at Γ.

On the 2×2×2 mesh VASP's real part begins with the static tensor:

```
  frequency dependent      REAL DIELECTRIC FUNCTION (independent particle, no local field effects) density-density
     E(ev)        X           Y           Z
    0.000000   10.216520   14.175684    4.068063
```

On the 3×3×3 mesh VASP's real part begins with the static tensor:

```
  frequency dependent      REAL DIELECTRIC FUNCTION (independent particle, no local field effects) density-density
     E(ev)        X           Y           Z
    0.000000    6.101006    7.716138    4.070827
```

| Mesh | Distinct points | Bands | Complete to (eV) | Least direct gap (eV) | ε₁(0) along x | Along y | Along z | Mean |
| --- | --- | --- | --- | --- | --- | --- | --- | --- |
| 2×2×2 | 4 | 300 | 23.05 | 0.615 | 10.172 | 14.108 | 4.067 | 9.449 |
| 3×3×3 | 14 | 300 | 22.84 | 0.601 | 6.094 | 7.707 | 4.070 | 5.957 |

A run is complete up to its top band's lowest level, measured from the valence top. VASP rounds the number of bands up to suit its processors, so two meshes can have unlike numbers. The finer mesh is the one used from here on. As a check, the static limit was also summed directly from the dipoles at the mesh's points, as ε = 1 + (8π e²/V) Σ w r²/ΔE, where r² is the squared dipole as a mean over x, y and z, with e² = 14.400 eV Å, V = 512.94 Å³ and w each point's weight with its spins. That gives 5.956, against 5.963 from VASP. Up to 20 eV, where both runs are complete, this sum is 9.226 on the coarser mesh and 5.744 on the finer. The table shows how this sum and the oscillator strengths build up with the transitions' energy.

| Up to (eV) | ε₁(0) so far | Electrons' worth of strength |
| --- | --- | --- |
| 1 | 1.346 | 0.10 |
| 2 | 2.710 | 1.32 |
| 3 | 3.344 | 2.65 |
| 4 | 3.697 | 4.28 |
| 5 | 3.859 | 5.47 |
| 6 | 4.003 | 7.12 |
| 7 | 4.196 | 10.14 |
| 8 | 4.372 | 13.86 |
| 10 | 4.721 | 24.42 |
| 12 | 5.070 | 40.08 |
| 14 | 5.313 | 55.23 |
| 16 | 5.486 | 69.62 |
| 18 | 5.635 | 85.63 |
| 20 | 5.744 | 100.16 |
| 22 | 5.808 | 110.51 |
| 24 | 5.853 | 119.37 |
| 26 | 5.885 | 126.71 |
| 28 | 5.901 | 131.09 |
| 30 | 5.908 | 133.35 |
| all | 5.956 | 159.24 |

A complete set of bands would give about the cell's 288 electrons, so 129 are missing, all in transitions above 22.84 eV. One electron's strength at the energy ΔE adds (4π e² ħ²/mV)/ΔE² = 2.69 eV²/ΔE² to the static permittivity. So the permittivity here is too low, by at most 129 × 2.69/22.84² = 0.66, and by less as far as those transitions lie higher.

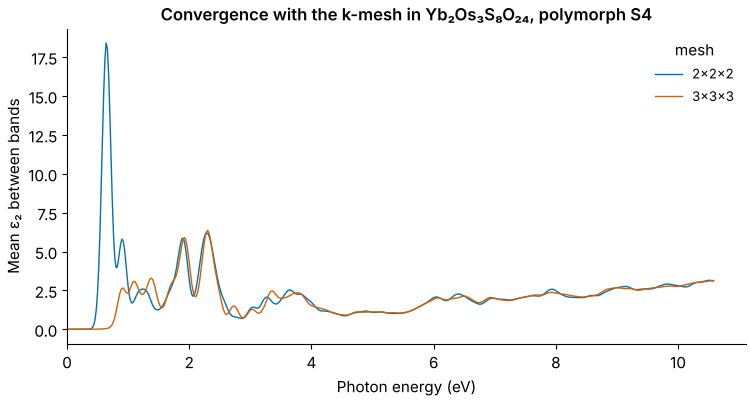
The mean ε₂ of transitions between bands on each k-mesh, as calculated, with no shift and no further smoothing.

#### The gap

The band edges were sought on the finer mesh and in a further run at the held density, at Γ and at the point of that mesh's least direct gap. These are VASP's levels in eV round the gap, where the edges and the least direct gap lie.

```
 spin component 2
 k-point     2 :       0.0000    0.0000    0.0000
  band No.  band energies     occupation
    144       3.4867      1.00000
    145       3.9860      1.00000
    146       4.5719      0.00000
    147       4.8801      0.00000
 spin component 2
 k-point     8 :       0.5000   -0.1667    0.1667
  band No.  band energies     occupation
    144       3.5292      1.00000
    145       3.8375      1.00000
    146       4.5699      0.00000
    147       4.8734      0.00000
```

So r²SCAN+rVV10+U has the valence top at Γ, spin 2 and the conduction bottom at (0.5, -0.167, 0.167), spin 2, and its gap is 4.5699 − 3.9860 = 0.584 eV. The least direct gap is 0.586 eV, at Γ, spin 2.

A semilocal functional tends to make gaps too narrow, so the levels were calculated again in the hybrid HSE06, with no U. A gap needs fewer k-points than a spectrum does. It was run at 500 eV on a 2×2×2 mesh, with the points of those edges added at no weight where the mesh lacks them. r²SCAN+U was run first with the same settings and no rVV10, to give the starting orbitals and a gap to compare with.

```
 spin component 1
 k-point     1 :       0.0000    0.0000    0.0000
  band No.  band energies     occupation
    142       3.3541      1.00000
    143       3.4847      1.00000
    144       4.5774      0.00000
    145       4.7058      0.00000
 k-point     2 :       0.5000    0.0000    0.0000
  band No.  band energies     occupation
    142       3.4803      1.00000
    143       3.8875      1.00000
    144       4.5734      0.00000
    145       4.5875      0.00000
 k-point     3 :       0.0000    0.5000    0.0000
  band No.  band energies     occupation
    142       3.4955      1.00000
    143       3.8887      1.00000
    144       4.5617      0.00000
    145       4.6259      0.00000
 k-point     4 :       0.5000    0.5000    0.0000
  band No.  band energies     occupation
    142       3.3313      1.00000
    143       3.4830      1.00000
    144       4.5771      0.00000
    145       4.6987      0.00000
 k-point     5 :       0.0000    0.0000    0.5000
  band No.  band energies     occupation
    142       3.3678      1.00000
    143       3.4875      1.00000
    144       4.5789      0.00000
    145       4.6864      0.00000
 k-point     6 :       0.5000    0.0000    0.5000
  band No.  band energies     occupation
    142       3.4597      1.00000
    143       3.8960      1.00000
    144       4.5619      0.00000
    145       4.5935      0.00000
 k-point     7 :       0.0000    0.5000    0.5000
  band No.  band energies     occupation
    142       3.4645      1.00000
    143       3.8949      1.00000
    144       4.5788      0.00000
    145       4.5966      0.00000
 k-point     8 :       0.5000    0.5000    0.5000
  band No.  band energies     occupation
    142       3.3508      1.00000
    143       3.4669      1.00000
    144       4.5779      0.00000
    145       4.6929      0.00000
 k-point     9 :       0.1667   -0.1667    0.1667
  band No.  band energies     occupation
    142       3.3549      1.00000
    143       3.4836      1.00000
    144       4.5771      0.00000
    145       4.7050      0.00000
 k-point    10 :       0.5000   -0.1667    0.1667
  band No.  band energies     occupation
    142       3.4603      1.00000
    143       3.7438      1.00000
    144       4.5752      0.00000
    145       4.6632      0.00000
 spin component 2
 k-point     1 :       0.0000    0.0000    0.0000
  band No.  band energies     occupation
    144       3.5043      1.00000
    145       4.0184      1.00000
    146       4.5652      0.00000
    147       4.8955      0.00000
 k-point     2 :       0.5000    0.0000    0.0000
  band No.  band energies     occupation
    144       3.5754      1.00000
    145       3.8333      1.00000
    146       4.5624      0.00000
    147       4.8853      0.00000
 k-point     3 :       0.0000    0.5000    0.0000
  band No.  band energies     occupation
    144       3.5662      1.00000
    145       3.8173      1.00000
    146       4.5653      0.00000
    147       4.9229      0.00000
 k-point     4 :       0.5000    0.5000    0.0000
  band No.  band energies     occupation
    144       3.5043      1.00000
    145       3.9866      1.00000
    146       4.5657      0.00000
    147       4.9118      0.00000
 k-point     5 :       0.0000    0.0000    0.5000
  band No.  band energies     occupation
    144       3.5044      1.00000
    145       3.9998      1.00000
    146       4.5679      0.00000
    147       4.8884      0.00000
 k-point     6 :       0.5000    0.0000    0.5000
  band No.  band energies     occupation
    144       3.5513      1.00000
    145       3.8321      1.00000
    146       4.5664      0.00000
    147       4.8748      0.00000
 k-point     7 :       0.0000    0.5000    0.5000
  band No.  band energies     occupation
    144       3.5435      1.00000
    145       3.8141      1.00000
    146       4.5684      0.00000
    147       4.9188      0.00000
 k-point     8 :       0.5000    0.5000    0.5000
  band No.  band energies     occupation
    144       3.4867      1.00000
    145       3.9682      1.00000
    146       4.5672      0.00000
    147       4.9034      0.00000
 k-point     9 :       0.1667   -0.1667    0.1667
  band No.  band energies     occupation
    144       3.5062      1.00000
    145       4.0043      1.00000
    146       4.5660      0.00000
    147       4.8960      0.00000
 k-point    10 :       0.5000   -0.1667    0.1667
  band No.  band energies     occupation
    144       3.5491      1.00000
    145       3.8681      1.00000
    146       4.5632      0.00000
    147       4.8917      0.00000
```

Its gap is 4.5617 − 4.0184 = 0.543 eV, and its least direct gap among these few points 0.547 eV. The hybrid then took these settings and cycles.

```
ENCUT = 500
NBANDS = 160
ISPIN = 2
GGA = PE
LHFCALC = True
HFSCREEN = 0.20787
PRECFOCK = Fast
```

```
       N       E                     dE             d eps       ncg     rms          rms(c)
DAV:   1    -0.312881441433E+03   -0.31288E+03   -0.46874E+00  9136   0.277E+01    0.263E+01
DAV:   2    -0.312984181030E+03   -0.10274E+00   -0.87074E-01 10640   0.605E+00    0.258E+01
DAV:   3    -0.312997814556E+03   -0.13634E-01   -0.19734E-01 11840   0.185E+00    0.207E+01
DAV:   4    -0.312996208333E+03    0.16062E-02   -0.19358E-02 11072   0.767E-01    0.157E+01
DAV:   5    -0.312994100966E+03    0.21074E-02   -0.38189E-03  7128   0.431E-01    0.116E+01
DAV:   6    -0.312993173022E+03    0.92794E-03   -0.22127E-03  5488   0.403E-01    0.866E+00
DAV:   7    -0.312992832848E+03    0.34017E-03   -0.15610E-03  4744   0.355E-01
   1 F= -.31299283E+03 E0= -.31299283E+03  d E =-.331518E-31  mag=    -2.0000
```

These are its levels at every point that was run.

```
 spin component 1
 k-point     1 :       0.0000    0.0000    0.0000
  band No.  band energies     occupation
    142       2.8669      1.00000
    143       3.0635      1.00000
    144       4.6962      0.00000
    145       4.8849      0.00000
 k-point     2 :       0.5000    0.0000    0.0000
  band No.  band energies     occupation
    142       3.0268      1.00000
    143       3.5064      1.00000
    144       4.6916      0.00000
    145       4.7292      0.00000
 k-point     3 :       0.0000    0.5000    0.0000
  band No.  band energies     occupation
    142       3.0471      1.00000
    143       3.5078      1.00000
    144       4.6821      0.00000
    145       4.7631      0.00000
 k-point     4 :       0.5000    0.5000    0.0000
  band No.  band energies     occupation
    142       2.8708      1.00000
    143       3.0535      1.00000
    144       4.6961      0.00000
    145       4.8843      0.00000
 k-point     5 :       0.0000    0.0000    0.5000
  band No.  band energies     occupation
    142       2.8905      1.00000
    143       3.0614      1.00000
    144       4.6981      0.00000
    145       4.8668      0.00000
 k-point     6 :       0.5000    0.0000    0.5000
  band No.  band energies     occupation
    142       3.0071      1.00000
    143       3.5143      1.00000
    144       4.6872      0.00000
    145       4.7274      0.00000
 k-point     7 :       0.0000    0.5000    0.5000
  band No.  band energies     occupation
    142       3.0200      1.00000
    143       3.5135      1.00000
    144       4.6975      0.00000
    145       4.7341      0.00000
 k-point     8 :       0.5000    0.5000    0.5000
  band No.  band energies     occupation
    142       2.8907      1.00000
    143       3.0450      1.00000
    144       4.6969      0.00000
    145       4.8782      0.00000
 k-point     9 :       0.1667   -0.1667    0.1667
  band No.  band energies     occupation
    142       2.8766      1.00000
    143       3.0604      1.00000
    144       4.6960      0.00000
    145       4.8868      0.00000
 k-point    10 :       0.5000   -0.1667    0.1667
  band No.  band energies     occupation
    142       3.0024      1.00000
    143       3.3682      1.00000
    144       4.6939      0.00000
    145       4.8210      0.00000
 spin component 2
 k-point     1 :       0.0000    0.0000    0.0000
  band No.  band energies     occupation
    144       3.0320      1.00000
    145       3.5915      1.00000
    146       4.6781      0.00000
    147       5.1071      0.00000
 k-point     2 :       0.5000    0.0000    0.0000
  band No.  band energies     occupation
    144       3.1180      1.00000
    145       3.3938      1.00000
    146       4.6759      0.00000
    147       5.0755      0.00000
 k-point     3 :       0.0000    0.5000    0.0000
  band No.  band energies     occupation
    144       3.0999      1.00000
    145       3.3825      1.00000
    146       4.6795      0.00000
    147       5.1196      0.00000
 k-point     4 :       0.5000    0.5000    0.0000
  band No.  band energies     occupation
    144       3.0397      1.00000
    145       3.5581      1.00000
    146       4.6807      0.00000
    147       5.1136      0.00000
 k-point     5 :       0.0000    0.0000    0.5000
  band No.  band energies     occupation
    144       3.0326      1.00000
    145       3.5713      1.00000
    146       4.6820      0.00000
    147       5.0993      0.00000
 k-point     6 :       0.5000    0.0000    0.5000
  band No.  band energies     occupation
    144       3.0944      1.00000
    145       3.3950      1.00000
    146       4.6806      0.00000
    147       5.0628      0.00000
 k-point     7 :       0.0000    0.5000    0.5000
  band No.  band energies     occupation
    144       3.0748      1.00000
    145       3.3833      1.00000
    146       4.6829      0.00000
    147       5.1151      0.00000
 k-point     8 :       0.5000    0.5000    0.5000
  band No.  band energies     occupation
    144       3.0257      1.00000
    145       3.5374      1.00000
    146       4.6814      0.00000
    147       5.1068      0.00000
 k-point     9 :       0.1667   -0.1667    0.1667
  band No.  band energies     occupation
    144       3.0359      1.00000
    145       3.5769      1.00000
    146       4.6796      0.00000
    147       5.1055      0.00000
 k-point    10 :       0.5000   -0.1667    0.1667
  band No.  band energies     occupation
    144       3.0916      1.00000
    145       3.4333      1.00000
    146       4.6771      0.00000
    147       5.0844      0.00000
```

The valence top lies at Γ in spin 2 and the conduction bottom at (0.5, 0, 0) in spin 2, so the gap is 4.6759 − 3.5915 = 1.084 eV. Among these points the least direct gap is 1.087 eV, at Γ. At the same settings the hybrid thus changes the gap by +0.541 eV. Those settings, with no rVV10, a lower cutoff and fewer points, take the gap from r²SCAN+rVV10+U's 0.584 to 0.543 eV, which no error bar here covers. Against the gap of the spectrum's own bands, HSE06's lies 1.0844 − 0.5839 = 0.5005 eV higher. Moving all their empty levels up by that puts their least direct gap at 0.586 + 0.501 = 1.09 eV.

HSE06's gap in this composition was used in choosing U, so the two gaps aren't independent.

These are the gaps within each spin, from the levels of those two runs.

| Spin | r²SCAN+U (eV) | HSE06 (eV) | Change |
| --- | --- | --- | --- |
| 1 | 0.665 | 1.168 | +0.503 |
| 2 | 0.544 | 1.084 | +0.540 |

For an error bar both were run again on a 2×2×1 mesh. First r²SCAN+U, then HSE06:

```
 spin component 2
 k-point     1 :       0.0000    0.0000    0.0000
  band No.  band energies     occupation
    144       3.5067      1.00000
    145       4.0211      1.00000
    146       4.5610      0.00000
    147       4.9012      0.00000
 spin component 2
 k-point     2 :       0.5000    0.0000    0.0000
  band No.  band energies     occupation
    144       3.5785      1.00000
    145       3.8359      1.00000
    146       4.5585      0.00000
    147       4.8916      0.00000
```

```
 spin component 2
 k-point     1 :       0.0000    0.0000    0.0000
  band No.  band energies     occupation
    144       3.0305      1.00000
    145       3.5900      1.00000
    146       4.6761      0.00000
    147       5.1181      0.00000
 spin component 2
 k-point     2 :       0.5000    0.0000    0.0000
  band No.  band energies     occupation
    144       3.1147      1.00000
    145       3.3937      1.00000
    146       4.6744      0.00000
    147       5.0850      0.00000
```

Here the gaps are 4.5585 − 4.0211 = 0.537 eV and 4.6744 − 3.5900 = 1.084 eV, so the hybrid's change is +0.547 eV. HSE06's gaps on the two meshes differ by |1.0844 − 1.0844| = 0.0000 eV.

r²SCAN+U was also run with spinors and spin–orbit coupling, self-consistently on a 2×2×2 mesh with the points of those edges added, and with the spins along z. These are the edges without the coupling, and then with it, where each level holds one electron.

```
 spin component 2
 k-point     1 :       0.0000    0.0000    0.0000
  band No.  band energies     occupation
    144       3.5044      1.00000
    145       4.0185      1.00000
    146       4.5648      0.00000
    147       4.8947      0.00000
 spin component 1
 k-point     3 :       0.0000    0.5000    0.0000
  band No.  band energies     occupation
    142       3.4974      1.00000
    143       3.8892      1.00000
    144       4.5612      0.00000
    145       4.6267      0.00000
```

```
 k-point     1 :       0.0000    0.0000    0.0000
  band No.  band energies     occupation
    285       3.4369      1.00000
    286       3.5102      1.00000
    287       3.6225      1.00000
    288       4.0151      1.00000
    289       4.5783      0.00000
    290       4.6083      0.00000
    291       4.6864      0.00000
    292       4.8904      0.00000
 k-point     2 :       0.5000    0.0000    0.0000
  band No.  band energies     occupation
    285       3.4477      1.00000
    286       3.5578      1.00000
    287       3.7791      1.00000
    288       3.9352      1.00000
    289       4.5704      0.00000
    290       4.5944      0.00000
    291       4.6061      0.00000
    292       4.7899      0.00000
```

The gap goes from 4.5612 − 4.0185 = 0.543 eV to 4.5704 − 4.0151 = 0.555 eV, a change of +0.013 eV. Added to HSE06's gap, that gives 1.10 eV. The spectrum below leaves the coupling out.

#### Which transitions are allowed

A transition's oscillator strength along an axis is f = ΔE |r|² / (ħ²/2m), with r the dipole between its two states, read from VASP's file WAVEDER. It is added up over degenerate levels, for one spin. ħ²/2m is 3.810 eV Å². Here and below, physical constants are CODATA's. V1 is the highest filled band and C1 the lowest empty one. Here a transition counts as allowed if f reaches 0.05 along some axis, as forbidden if it stays under 0.001, and as weak in between. These are the lowest at the points of the further run, among those from at most the 11 highest filled bands to at most the 7 lowest empty ones, with r²SCAN+rVV10+U's own energies.

At (0.167, -0.167, 0.167):

| ΔE (eV) | Spin | From | To | r² along x, y, z (Å²) | f along x | f along y | f along z | Kind |
| --- | --- | --- | --- | --- | --- | --- | --- | --- |
| 0.601 | 2 | V1 (Os d 64% and O p 23%) | C1 (Yb f 98%) | 0.0116, 0.0065, 0.0199 | 0.0018 | 0.0010 | 0.0031 | weak |
| 0.909 | 2 | V1 (Os d 64% and O p 23%) | C2 (Os d 66%, S p 18% and O p 12%) | 0.4099, 0.6474, 0.0046 | 0.0978 | 0.1545 | 0.0011 | allowed |
| 1.086 | 2 | V2 (Os d 67% and O p 23%) | C1 (Yb f 98%) | 0.0026, 0.0059, 0.0034 | 0.0007 | 0.0017 | 0.0010 | weak |
| 1.116 | 1 | V1 (Os d 75% and O p 12%) | C1 (Yb f 98%) | 0.0021, 0.0009, 0.0039 | 0.0006 | 0.0003 | 0.0011 | weak |
| 1.116 | 2 | V1 (Os d 64% and O p 23%) | C3 (Os d 70%, O p 15% and S p 12%) | 0.0186, 0.0182, 0.0002 | 0.0054 | 0.0053 | 0.0001 | weak |
| 1.159 | 2 | V3 (Os d 71% and O p 16%) | C1 (Yb f 98%) | 0.0018, 0.0068, 0.0067 | 0.0005 | 0.0021 | 0.0020 | weak |
| 1.215 | 1 | V1 (Os d 75% and O p 12%) | C2 (Os d 70%, S p 15% and O p 11%) | 0.0136, 0.0253, 0.0006 | 0.0043 | 0.0081 | 0.0002 | weak |
| 1.247 | 1 | V2 (Os d 74% and O p 22%) | C1 (Yb f 98%) | 0.0033, 0.0008, 0.0014 | 0.0011 | 0.0003 | 0.0005 | weak |
| 1.347 | 1 | V2 (Os d 74% and O p 22%) | C2 (Os d 70%, S p 15% and O p 11%) | 0.0038, 0.0188, 0.0013 | 0.0014 | 0.0066 | 0.0004 | weak |
| 1.388 | 1 | V3 (Os d 78% and O p 17%) | C1 (Yb f 98%) | 0.0019, 0.0020, 0.0007 | 0.0007 | 0.0007 | 0.0003 | forbidden |
| 1.393 | 2 | V2 (Os d 67% and O p 23%) | C2 (Os d 66%, S p 18% and O p 12%) | 0.1260, 0.0882, 0.0095 | 0.0461 | 0.0323 | 0.0035 | weak |
| 1.436 | 2 | V4 (Os d 64% and O p 31%) | C1 (Yb f 98%) | 0.0005, 0.0061, 0.0004 | 0.0002 | 0.0023 | 0.0001 | weak |

At Γ:

| ΔE (eV) | Spin | From | To | r² along x, y, z (Å²) | f along x | f along y | f along z | Kind |
| --- | --- | --- | --- | --- | --- | --- | --- | --- |
| 0.586 | 2 | V1 (Os d 64% and O p 23%) | C1 (Yb f 98%) | 0.0049, 0.0008, 0.0117 | 0.0008 | 0.0001 | 0.0018 | weak |
| 0.894 | 2 | V1 (Os d 64% and O p 23%) | C2 (Os d 66%, S p 19% and O p 11%) | 0.4681, 0.5939, 0.0028 | 0.1098 | 0.1394 | 0.0007 | allowed |
| 1.085 | 2 | V2 (Os d 66% and O p 23%) | C1 (Yb f 98%) | 0.0038, 0.0003, 0.0081 | 0.0011 | 0.0001 | 0.0023 | weak |
| 1.101 | 2 | V1 (Os d 64% and O p 23%) | C3 (Os d 70%, O p 15% and S p 12%) | 0.0019, 0.0291, 0.0003 | 0.0006 | 0.0084 | 0.0001 | weak |
| 1.115 | 1 | V1 (Os d 74% and O p 11%) | C1 (Yb f 98%) | 0.0000, 0.0007, 0.0046 | 0.0000 | 0.0002 | 0.0013 | weak |
| 1.139 | 2 | V3 (Os d 71% and O p 17%) | C1 (Yb f 98%) | 0.0000, 0.0105, 0.0089 | 0.0000 | 0.0031 | 0.0027 | weak |
| 1.215 | 1 | V1 (Os d 74% and O p 11%) | C2 (Os d 70%, S p 15% and O p 11%) | 0.0101, 0.0157, 0.0000 | 0.0032 | 0.0050 | 0.0000 | weak |
| 1.249 | 1 | V2 (Os d 74% and O p 23%) | C1 (Yb f 98%) | 0.0027, 0.0015, 0.0012 | 0.0009 | 0.0005 | 0.0004 | forbidden |
| 1.349 | 1 | V2 (Os d 74% and O p 23%) | C2 (Os d 70%, S p 15% and O p 11%) | 0.0217, 0.0003, 0.0008 | 0.0077 | 0.0001 | 0.0003 | weak |
| 1.384 | 1 | V3 (Os d 78% and O p 16%) | C1 (Yb f 98%) | 0.0007, 0.0002, 0.0000 | 0.0003 | 0.0001 | 0.0000 | forbidden |
| 1.393 | 2 | V2 (Os d 66% and O p 23%) | C2 (Os d 66%, S p 19% and O p 11%) | 0.1011, 0.0176, 0.0036 | 0.0370 | 0.0064 | 0.0013 | weak |
| 1.431 | 2 | V4 (Os d 65% and O p 30%) | C1 (Yb f 98%) | 0.0000, 0.0089, 0.0004 | 0.0000 | 0.0033 | 0.0001 | weak |

The lowest transition, at Γ, goes from Os d 64% and O p 23% to Yb f 98%. It is weak, with f = 0.002 along z. The lowest allowed one at the points listed lies 0.308 eV higher, at Γ.

#### The spectrum

These are rows of VASP's imaginary part, every 0.1 eV and then every 0.5, on the 3×3×3 mesh, from just under the gap, before any shift.

```
  frequency dependent IMAGINARY DIELECTRIC FUNCTION (independent particle, no local field effects) density-density
     E(ev)      X         Y         Z
    0.300000    0.000007    0.000011    0.000004
    0.400000    0.000236    0.000153    0.000346
    0.500000    0.005847    0.004227    0.008185
    0.600000    0.026566    0.030310    0.031564
    0.700000    0.125694    0.202681    0.045240
    0.800000    1.316582    1.752720    0.057438
    0.900000    3.402660    4.469379    0.062902
    1.000000    3.131707    3.856326    0.094007
    1.100000    4.299810    4.875516    0.170982
    1.200000    3.110639    3.660624    0.219530
    1.300000    3.291575    4.454512    0.243652
    1.400000    3.890101    5.302011    0.395101
    1.500000    1.954489    2.825491    0.358954
    1.600000    1.762823    2.802403    0.349610
    1.700000    3.193133    4.358610    1.023927
    1.800000    3.601617    5.794024    1.276289
    1.900000    5.567010   10.949589    0.873239
    2.000000    4.319931    8.029550    0.614265
    2.100000    1.736647    3.809754    0.709367
    2.200000    3.257303    7.487029    1.450239
    2.300000    5.603113   11.870114    1.658372
    2.400000    2.936826    8.469800    1.765995
    2.500000    0.905282    4.437549    1.500494
    2.600000    0.488789    1.474285    0.947127
    2.700000    1.126891    1.861730    1.357333
    2.800000    1.002327    1.186349    1.165953
    2.900000    0.639174    0.565553    0.986455
    3.000000    0.945724    0.996796    1.744633
    3.100000    1.112967    0.760561    1.424434
    3.200000    1.300679    1.083797    1.381682
    3.300000    1.459215    3.550312    1.551063
    3.400000    1.333515    4.223373    1.399562
    3.500000    1.499038    3.248448    1.288283
    3.600000    1.960980    2.748961    1.508260
    3.700000    2.045207    3.114554    1.675630
    3.800000    2.123743    3.072376    1.780808
    3.900000    1.841569    2.646550    1.339303
    4.000000    1.467629    2.046812    1.049479
    4.100000    1.323775    1.900798    0.982011
    4.200000    1.255363    1.826262    0.797994
    4.300000    1.215187    1.523594    0.711024
    4.400000    1.014951    1.228742    0.747645
    4.500000    0.934214    1.099673    0.747229
    4.600000    1.210849    0.954132    0.612500
    4.700000    1.560489    1.042494    0.634935
    4.800000    1.464433    1.147241    0.711332
    4.900000    1.371179    1.193765    0.776195
    5.000000    1.369099    1.108995    0.870792
    5.100000    1.303841    1.077827    0.969438
    5.200000    1.246169    1.083421    0.894045
    5.300000    1.352088    0.996022    0.832336
    5.400000    1.371721    0.864141    0.908569
    5.500000    1.348837    0.878436    0.958353
    5.600000    1.282178    1.100882    1.078844
    5.700000    1.271808    1.393857    1.259752
    5.800000    1.544039    1.599335    1.446723
    5.900000    1.759767    1.798105    1.637657
    6.000000    1.727468    2.011152    2.062059
    6.100000    1.742760    1.968798    2.304165
    6.200000    1.815320    1.657055    2.165867
    6.300000    1.915818    1.816055    2.180718
    6.400000    2.000022    1.874107    2.222641
    6.500000    2.328090    1.831508    2.245405
    6.600000    2.123550    1.738909    2.078455
    6.700000    1.801786    1.595728    1.843380
    6.800000    1.642848    1.673282    2.018988
    6.900000    1.786463    1.915910    2.360104
    7.000000    1.821595    1.960460    2.181372
    7.100000    1.768591    1.884365    2.017093
    7.200000    1.722864    1.895627    1.936307
    7.300000    1.813137    1.946727    1.879930
    7.400000    1.963827    2.091571    1.958520
    7.500000    1.935520    2.249961    2.080425
    7.600000    1.936530    2.303945    2.250473
    7.700000    2.096422    2.233229    2.266171
    7.800000    2.263385    2.309797    2.098823
    7.900000    2.359253    2.523926    2.217121
    8.000000    2.184298    2.453377    2.351801
    8.100000    2.055339    2.316728    2.447095
    8.200000    1.914967    2.253928    2.442475
    8.300000    1.893483    2.135864    2.367381
    8.400000    1.921528    2.033234    2.285179
    8.500000    1.979831    2.009357    2.277625
    8.600000    2.027253    2.084289    2.337234
    8.700000    2.262711    2.180459    2.349030
    8.800000    2.547542    2.354668    2.611295
    8.900000    2.686573    2.393953    2.786982
    9.000000    2.814231    2.410266    2.783052
    9.100000    2.787470    2.464214    2.625711
    9.200000    2.771415    2.518684    2.579541
    9.300000    2.687742    2.437044    2.498332
    9.400000    2.567185    2.535488    2.478037
    9.500000    2.522399    2.702147    2.593967
    9.600000    2.578182    2.667056    2.729296
    9.700000    2.855573    2.574093    2.707020
    9.800000    3.048120    2.618757    2.652274
    9.900000    2.901806    2.734351    2.703871
   10.000000    2.719821    2.846005    2.704569
   10.100000    2.853235    2.927226    2.745691
   10.200000    3.065749    3.045207    2.686993
   10.300000    3.238727    3.131788    2.668673
   10.400000    3.199744    3.101768    2.820020
   10.500000    3.126063    3.109041    3.044997
   11.000000    3.072798    3.068035    3.271772
   11.500000    2.892579    2.852505    2.841021
   12.000000    2.855801    2.801312    3.030378
   12.500000    2.475351    2.406361    3.029437
   13.000000    2.469565    2.148508    2.723164
   13.500000    2.420536    2.265127    2.250651
   14.000000    2.350267    1.983802    2.172169
   14.500000    2.138168    1.888449    2.046796
   15.000000    2.037267    1.935946    2.090090
   15.500000    1.950284    1.861513    1.990525
   16.000000    1.945578    1.755843    1.956460
   16.500000    2.075384    1.910588    2.153922
   17.000000    2.209219    1.934671    2.060276
   17.500000    1.954940    1.957062    1.871304
   18.000000    1.907762    1.846938    1.960991
   18.500000    1.836353    1.788116    1.784018
   19.000000    1.591469    1.639658    1.672921
   19.500000    1.500782    1.398938    1.509176
   20.000000    1.217808    1.205139    1.296157
   20.500000    1.068153    1.045771    1.171033
   21.000000    1.006414    1.037115    1.073254
   21.500000    1.016526    0.993219    1.048152
   22.000000    0.895156    0.873907    0.901827
   22.500000    0.884717    0.865753    0.871801
```

Every transition under 30 eV was moved up by the 0.501 eV that brings the gap to HSE06's, with its dipole kept, and ε₁ was found again. That takes the mean static permittivity from 5.96 to 5.22, with principal values from 3.48 to 8.26.

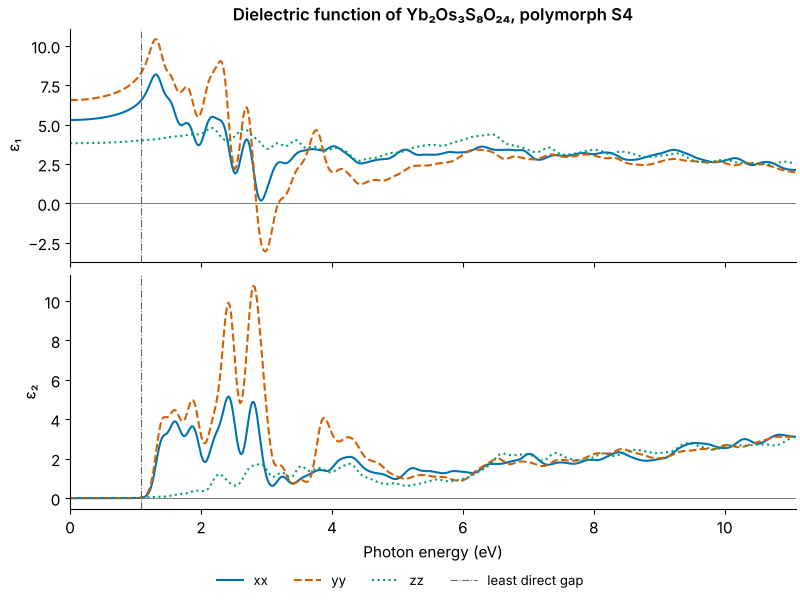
The real (top) and imaginary (bottom) diagonal parts of the dielectric tensor from independent transitions in r²SCAN+rVV10+U, moved up by 0.50 eV to HSE06's gap, smoothed by 0.05 eV.

The table gives the tensor that results, in the axes above, each value as a mean over 0.02 eV. The complex index is n + ik = √ε, the absorption coefficient is α = 4πk/λ, and the reflectance face on is |(√ε − 1)/(√ε + 1)|². In the table n, k and α are those of the mean of the tensor's diagonal, and R is the mean over its three principal polarisations.

| Energy (eV) | ε₁ xx | ε₁ yy | ε₁ zz | ε₁ xy | ε₁ xz | ε₁ yz | ε₂ xx | ε₂ yy | ε₂ zz | ε₂ xy | ε₂ xz | ε₂ yz | n | k | α (1/µm) | R (%) |
| --- | --- | --- | --- | --- | --- | --- | --- | --- | --- | --- | --- | --- | --- | --- | --- | --- |
| 0.0 | 5.29 | 6.55 | 3.82 | 2.25 | 0.18 | -0.07 | 0.00 | 0.00 | 0.00 | 0.00 | 0.00 | 0.00 | 2.285 | 0.000 | 0.00 | 14.4 |
| 0.1 | 5.30 | 6.56 | 3.82 | 2.25 | 0.18 | -0.07 | 0.00 | 0.00 | 0.00 | 0.00 | 0.00 | 0.00 | 2.286 | 0.000 | 0.00 | 14.5 |
| 0.2 | 5.31 | 6.59 | 3.82 | 2.27 | 0.18 | -0.07 | 0.00 | 0.00 | 0.00 | 0.00 | 0.00 | 0.00 | 2.289 | 0.000 | 0.00 | 14.5 |
| 0.3 | 5.34 | 6.63 | 3.83 | 2.30 | 0.19 | -0.07 | 0.00 | 0.00 | 0.00 | 0.00 | 0.00 | 0.00 | 2.295 | 0.000 | 0.00 | 14.6 |
| 0.4 | 5.38 | 6.69 | 3.83 | 2.35 | 0.19 | -0.06 | 0.00 | 0.00 | 0.00 | 0.00 | 0.00 | 0.00 | 2.303 | 0.000 | 0.00 | 14.6 |
| 0.5 | 5.44 | 6.77 | 3.85 | 2.41 | 0.20 | -0.06 | 0.00 | 0.00 | 0.00 | 0.00 | 0.00 | 0.00 | 2.314 | 0.000 | 0.00 | 14.8 |
| 0.6 | 5.52 | 6.88 | 3.86 | 2.49 | 0.20 | -0.06 | 0.00 | 0.00 | 0.00 | 0.00 | 0.00 | 0.00 | 2.328 | 0.000 | 0.00 | 14.9 |
| 0.7 | 5.62 | 7.02 | 3.88 | 2.60 | 0.21 | -0.05 | 0.00 | 0.00 | 0.00 | 0.00 | 0.00 | 0.00 | 2.347 | 0.000 | 0.00 | 15.1 |
| 0.8 | 5.75 | 7.21 | 3.90 | 2.74 | 0.23 | -0.05 | 0.00 | 0.00 | 0.00 | 0.00 | 0.00 | 0.00 | 2.371 | 0.000 | 0.00 | 15.4 |
| 0.9 | 5.93 | 7.46 | 3.93 | 2.93 | 0.25 | -0.04 | 0.00 | 0.00 | 0.00 | 0.00 | 0.00 | 0.00 | 2.403 | 0.000 | 0.00 | 15.7 |
| 1.0 | 6.19 | 7.80 | 3.97 | 3.20 | 0.27 | -0.03 | 0.00 | 0.00 | 0.00 | 0.00 | 0.00 | 0.00 | 2.447 | 0.000 | 0.00 | 16.2 |
| 1.1 | 6.57 | 8.34 | 4.00 | 3.63 | 0.30 | -0.01 | 0.03 | 0.03 | 0.03 | 0.00 | 0.02 | -0.02 | 2.511 | 0.006 | 0.07 | 16.8 |
| 1.2 | 7.31 | 9.32 | 4.03 | 4.46 | 0.34 | 0.05 | 0.13 | 0.21 | 0.05 | 0.12 | 0.01 | -0.03 | 2.625 | 0.024 | 0.29 | 17.7 |
| 1.3 | 8.49 | 10.82 | 4.06 | 5.77 | 0.44 | 0.15 | 1.36 | 1.81 | 0.06 | 1.52 | 0.07 | 0.06 | 2.798 | 0.193 | 2.54 | 19.2 |
| 1.4 | 7.39 | 9.33 | 4.11 | 4.46 | 0.41 | 0.07 | 3.39 | 4.46 | 0.06 | 3.82 | 0.18 | 0.18 | 2.681 | 0.492 | 6.98 | 19.4 |
| 1.5 | 6.74 | 8.32 | 4.20 | 3.60 | 0.46 | 0.10 | 3.11 | 3.82 | 0.09 | 3.35 | 0.17 | 0.13 | 2.574 | 0.455 | 6.91 | 18.7 |
| 1.6 | 5.74 | 7.49 | 4.25 | 2.67 | 0.51 | 0.17 | 4.26 | 4.82 | 0.17 | 4.41 | 0.37 | 0.32 | 2.492 | 0.619 | 10.04 | 19.3 |
| 1.7 | 4.75 | 6.89 | 4.26 | 1.82 | 0.35 | 0.01 | 3.11 | 3.65 | 0.22 | 3.23 | 0.46 | 0.42 | 2.355 | 0.494 | 8.51 | 17.6 |
| 1.8 | 5.36 | 7.73 | 4.36 | 2.48 | 0.40 | 0.05 | 3.26 | 4.42 | 0.24 | 3.59 | 0.43 | 0.44 | 2.470 | 0.535 | 9.75 | 18.7 |
| 1.9 | 4.00 | 5.76 | 4.39 | 0.91 | 0.29 | -0.15 | 3.90 | 5.32 | 0.39 | 4.29 | 0.71 | 0.76 | 2.282 | 0.702 | 13.52 | 19.1 |
| 2.0 | 3.55 | 5.41 | 4.37 | 0.49 | -0.01 | -0.55 | 1.99 | 2.85 | 0.36 | 2.22 | 0.53 | 0.61 | 2.146 | 0.404 | 8.19 | 15.6 |
| 2.1 | 5.32 | 7.74 | 4.68 | 2.38 | 0.26 | -0.52 | 1.77 | 2.80 | 0.36 | 2.08 | 0.34 | 0.35 | 2.455 | 0.334 | 7.12 | 17.6 |
| 2.2 | 5.50 | 8.31 | 4.86 | 2.62 | 0.43 | -0.40 | 3.21 | 4.41 | 1.03 | 3.50 | 0.79 | 0.45 | 2.557 | 0.563 | 12.56 | 19.7 |
| 2.3 | 5.36 | 9.50 | 4.16 | 2.98 | -0.01 | -0.61 | 3.67 | 5.96 | 1.27 | 4.30 | 1.11 | 0.75 | 2.613 | 0.696 | 16.22 | 20.4 |
| 2.4 | 4.37 | 6.99 | 3.96 | 1.42 | -0.45 | -1.15 | 5.52 | 10.86 | 0.87 | 7.21 | 1.03 | 0.70 | 2.529 | 1.137 | 27.65 | 22.7 |
| 2.5 | 1.44 | 1.08 | 4.16 | -2.57 | -0.84 | -1.64 | 4.26 | 7.90 | 0.60 | 5.35 | 0.66 | 0.28 | 1.876 | 1.134 | 28.75 | 23.7 |
| 2.6 | 2.64 | 3.97 | 4.65 | -0.91 | -0.63 | -1.68 | 1.75 | 3.82 | 0.71 | 2.24 | 0.13 | -0.52 | 2.006 | 0.522 | 13.75 | 16.1 |
| 2.7 | 4.66 | 7.15 | 4.74 | 1.56 | -0.23 | -1.11 | 3.25 | 7.47 | 1.44 | 4.30 | 0.37 | -0.93 | 2.486 | 0.816 | 22.33 | 20.9 |
| 2.8 | 2.19 | 2.42 | 4.20 | -1.61 | -0.79 | -1.20 | 5.58 | 11.82 | 1.66 | 7.44 | 0.65 | -0.66 | 2.229 | 1.425 | 40.45 | 25.2 |
| 2.9 | -0.26 | -2.66 | 3.95 | -5.12 | -1.04 | -1.27 | 2.96 | 8.51 | 1.77 | 4.46 | -0.18 | -1.88 | 1.544 | 1.430 | 42.02 | 28.2 |
| 3.0 | 0.81 | -3.35 | 3.33 | -4.46 | -0.32 | 0.50 | 0.91 | 4.46 | 1.50 | 1.69 | -0.47 | -2.02 | 1.134 | 1.011 | 30.75 | 27.7 |
| 3.1 | 2.15 | -1.31 | 3.70 | -3.00 | -0.08 | 0.77 | 0.48 | 1.48 | 0.95 | 0.55 | -0.09 | -0.77 | 1.287 | 0.376 | 11.82 | 28.3 |
| 3.2 | 2.74 | 0.38 | 3.86 | -2.17 | -0.05 | 0.61 | 1.11 | 1.82 | 1.35 | 0.98 | 0.10 | -0.45 | 1.590 | 0.450 | 14.58 | 18.9 |
| 3.3 | 2.44 | 0.38 | 3.51 | -2.44 | -0.31 | 0.38 | 1.02 | 1.22 | 1.18 | 0.69 | 0.35 | 0.02 | 1.501 | 0.379 | 12.69 | 20.7 |
| 3.4 | 2.90 | 1.62 | 4.00 | -1.97 | -0.60 | -0.06 | 0.65 | 0.59 | 0.98 | 0.10 | 0.12 | -0.02 | 1.700 | 0.218 | 7.51 | 12.6 |
| 3.5 | 3.32 | 2.40 | 3.96 | -1.39 | -0.54 | -0.06 | 0.95 | 1.00 | 1.72 | -0.11 | -0.18 | -0.14 | 1.828 | 0.335 | 11.88 | 9.9 |
| 3.6 | 3.36 | 2.82 | 3.39 | -0.76 | -0.30 | -0.24 | 1.11 | 0.76 | 1.43 | -0.11 | -0.21 | 0.03 | 1.812 | 0.303 | 11.07 | 9.3 |
| 3.7 | 3.46 | 4.41 | 3.68 | -0.09 | -0.36 | -0.67 | 1.29 | 1.08 | 1.39 | 0.22 | -0.03 | -0.13 | 1.987 | 0.315 | 11.81 | 11.9 |
| 3.8 | 3.40 | 4.78 | 3.50 | 0.07 | -0.55 | -0.75 | 1.46 | 3.57 | 1.57 | 1.24 | -0.34 | -0.87 | 2.045 | 0.539 | 20.75 | 14.2 |
| 3.9 | 3.32 | 2.55 | 3.27 | -0.78 | -0.18 | -0.04 | 1.34 | 4.23 | 1.39 | 1.51 | -0.51 | -1.04 | 1.855 | 0.626 | 24.73 | 15.0 |
| 4.0 | 3.68 | 1.88 | 3.50 | -0.96 | -0.02 | 0.09 | 1.49 | 3.23 | 1.27 | 1.14 | -0.37 | -0.73 | 1.822 | 0.547 | 22.20 | 14.5 |
| 4.1 | 3.53 | 2.17 | 3.52 | -0.84 | 0.02 | 0.01 | 1.96 | 2.75 | 1.51 | 1.08 | -0.31 | -0.72 | 1.841 | 0.563 | 23.38 | 13.9 |
| 4.2 | 3.22 | 2.14 | 3.37 | -0.95 | 0.17 | 0.17 | 2.05 | 3.11 | 1.68 | 1.24 | -0.29 | -0.96 | 1.818 | 0.627 | 26.68 | 14.8 |
| 4.3 | 2.90 | 1.66 | 2.96 | -1.13 | 0.26 | 0.59 | 2.14 | 3.08 | 1.78 | 1.18 | -0.02 | -0.86 | 1.722 | 0.678 | 29.53 | 15.5 |
| 4.4 | 2.51 | 1.16 | 2.63 | -1.33 | 0.04 | 0.73 | 1.84 | 2.65 | 1.34 | 1.08 | 0.12 | -0.41 | 1.576 | 0.616 | 27.49 | 14.5 |
| 4.5 | 2.55 | 1.29 | 2.81 | -1.42 | -0.06 | 0.48 | 1.47 | 2.05 | 1.05 | 0.84 | 0.03 | -0.20 | 1.567 | 0.486 | 22.17 | 12.8 |
| 4.6 | 2.68 | 1.48 | 2.85 | -1.37 | -0.04 | 0.36 | 1.32 | 1.89 | 0.98 | 0.61 | 0.00 | -0.23 | 1.590 | 0.439 | 20.48 | 11.6 |
| 4.7 | 2.78 | 1.49 | 2.92 | -1.27 | -0.04 | 0.35 | 1.25 | 1.82 | 0.80 | 0.55 | 0.02 | -0.28 | 1.600 | 0.403 | 19.20 | 11.0 |
| 4.8 | 2.80 | 1.40 | 3.08 | -1.28 | -0.08 | 0.40 | 1.21 | 1.52 | 0.71 | 0.44 | 0.08 | -0.22 | 1.599 | 0.359 | 17.46 | 10.6 |
| 4.9 | 2.86 | 1.63 | 3.22 | -1.17 | -0.17 | 0.32 | 1.02 | 1.23 | 0.74 | 0.33 | 0.03 | -0.19 | 1.632 | 0.305 | 15.14 | 9.2 |
| 5.0 | 3.19 | 1.81 | 3.20 | -1.05 | -0.14 | 0.37 | 0.94 | 1.11 | 0.75 | 0.31 | -0.05 | -0.25 | 1.677 | 0.278 | 14.08 | 8.8 |
| 5.1 | 3.45 | 2.06 | 3.29 | -0.95 | -0.09 | 0.42 | 1.21 | 0.95 | 0.61 | 0.37 | -0.03 | -0.16 | 1.733 | 0.267 | 13.78 | 8.9 |
| 5.2 | 3.31 | 2.33 | 3.50 | -1.03 | -0.12 | 0.38 | 1.56 | 1.04 | 0.63 | 0.52 | 0.02 | -0.09 | 1.772 | 0.304 | 16.03 | 9.9 |
| 5.3 | 3.04 | 2.40 | 3.58 | -1.23 | -0.20 | 0.30 | 1.46 | 1.15 | 0.71 | 0.42 | -0.01 | -0.06 | 1.762 | 0.314 | 16.89 | 10.1 |
| 5.4 | 3.11 | 2.39 | 3.67 | -1.24 | -0.19 | 0.27 | 1.37 | 1.19 | 0.78 | 0.29 | -0.09 | -0.15 | 1.775 | 0.313 | 17.11 | 10.0 |
| 5.5 | 3.08 | 2.41 | 3.72 | -1.31 | -0.16 | 0.36 | 1.38 | 1.11 | 0.87 | 0.15 | -0.13 | -0.17 | 1.781 | 0.315 | 17.53 | 10.0 |
| 5.6 | 3.08 | 2.52 | 3.68 | -1.21 | -0.08 | 0.42 | 1.31 | 1.08 | 0.97 | -0.07 | -0.16 | -0.11 | 1.787 | 0.313 | 17.76 | 9.5 |
| 5.7 | 3.17 | 2.57 | 3.64 | -1.06 | -0.04 | 0.45 | 1.24 | 1.08 | 0.89 | -0.11 | -0.06 | -0.04 | 1.793 | 0.299 | 17.27 | 9.3 |
| 5.8 | 3.29 | 2.61 | 3.78 | -0.98 | -0.10 | 0.43 | 1.35 | 1.00 | 0.83 | -0.13 | -0.03 | 0.07 | 1.821 | 0.291 | 17.11 | 9.5 |
| 5.9 | 3.20 | 2.78 | 3.93 | -0.91 | -0.13 | 0.36 | 1.37 | 0.87 | 0.91 | -0.11 | -0.02 | 0.10 | 1.839 | 0.285 | 17.07 | 9.6 |
| 6.0 | 3.25 | 3.09 | 4.01 | -0.89 | -0.18 | 0.32 | 1.35 | 0.88 | 0.96 | -0.09 | -0.02 | 0.11 | 1.879 | 0.282 | 17.17 | 10.1 |
| 6.1 | 3.27 | 3.36 | 4.18 | -0.96 | -0.25 | 0.33 | 1.28 | 1.09 | 1.07 | -0.08 | -0.03 | 0.14 | 1.922 | 0.299 | 18.47 | 10.9 |
| 6.2 | 3.50 | 3.42 | 4.27 | -1.03 | -0.34 | 0.26 | 1.27 | 1.40 | 1.26 | -0.20 | -0.11 | 0.23 | 1.960 | 0.335 | 21.03 | 11.5 |
| 6.3 | 3.64 | 3.39 | 4.30 | -1.01 | -0.39 | 0.15 | 1.54 | 1.60 | 1.45 | -0.41 | -0.28 | 0.23 | 1.982 | 0.386 | 24.68 | 12.1 |
| 6.4 | 3.48 | 3.33 | 4.38 | -0.81 | -0.25 | 0.06 | 1.76 | 1.80 | 1.63 | -0.57 | -0.45 | 0.19 | 1.980 | 0.436 | 28.30 | 12.5 |
| 6.5 | 3.38 | 3.16 | 4.37 | -0.58 | -0.12 | 0.00 | 1.72 | 2.01 | 2.05 | -0.56 | -0.47 | 0.10 | 1.968 | 0.490 | 32.27 | 12.9 |
| 6.6 | 3.40 | 2.80 | 3.96 | -0.45 | 0.01 | 0.03 | 1.74 | 1.97 | 2.31 | -0.42 | -0.46 | -0.01 | 1.913 | 0.524 | 35.07 | 12.6 |
| 6.7 | 3.42 | 2.86 | 3.71 | -0.49 | 0.06 | 0.09 | 1.83 | 1.66 | 2.18 | -0.37 | -0.39 | -0.02 | 1.892 | 0.499 | 33.88 | 12.1 |
| 6.8 | 3.34 | 3.01 | 3.67 | -0.40 | 0.10 | 0.09 | 1.91 | 1.81 | 2.18 | -0.41 | -0.37 | -0.06 | 1.900 | 0.518 | 35.70 | 12.4 |
| 6.9 | 3.42 | 2.88 | 3.55 | -0.38 | 0.11 | 0.21 | 1.99 | 1.87 | 2.22 | -0.31 | -0.36 | -0.11 | 1.890 | 0.536 | 37.48 | 12.5 |
| 7.0 | 3.17 | 2.81 | 3.39 | -0.33 | 0.22 | 0.27 | 2.32 | 1.83 | 2.24 | -0.36 | -0.41 | 0.01 | 1.858 | 0.573 | 40.67 | 12.6 |
| 7.1 | 2.78 | 2.77 | 3.22 | -0.26 | 0.34 | 0.23 | 2.12 | 1.74 | 2.09 | -0.24 | -0.28 | 0.03 | 1.797 | 0.552 | 39.70 | 11.6 |
| 7.2 | 2.75 | 2.87 | 3.31 | -0.32 | 0.35 | 0.24 | 1.81 | 1.60 | 1.85 | -0.15 | -0.16 | 0.03 | 1.794 | 0.489 | 35.70 | 10.9 |
| 7.3 | 2.96 | 3.10 | 3.61 | -0.46 | 0.34 | 0.28 | 1.65 | 1.68 | 2.02 | -0.15 | 0.01 | 0.05 | 1.858 | 0.480 | 35.48 | 11.5 |
| 7.4 | 3.08 | 3.10 | 3.36 | -0.50 | 0.13 | 0.32 | 1.78 | 1.91 | 2.35 | -0.34 | 0.14 | 0.11 | 1.864 | 0.541 | 40.54 | 12.1 |
| 7.5 | 3.02 | 2.96 | 3.08 | -0.36 | -0.08 | 0.31 | 1.82 | 1.96 | 2.18 | -0.42 | 0.01 | 0.23 | 1.821 | 0.545 | 41.44 | 11.7 |
| 7.6 | 3.01 | 2.94 | 3.10 | -0.28 | -0.09 | 0.17 | 1.77 | 1.90 | 2.02 | -0.43 | -0.19 | 0.27 | 1.813 | 0.522 | 40.25 | 11.4 |
| 7.7 | 3.09 | 2.99 | 3.14 | -0.20 | 0.02 | 0.15 | 1.73 | 1.90 | 1.94 | -0.41 | -0.30 | 0.20 | 1.825 | 0.508 | 39.64 | 11.4 |
| 7.8 | 3.21 | 3.08 | 3.24 | -0.16 | 0.14 | 0.18 | 1.81 | 1.94 | 1.89 | -0.42 | -0.33 | 0.22 | 1.854 | 0.507 | 40.09 | 11.8 |
| 7.9 | 3.17 | 3.11 | 3.35 | 0.00 | 0.27 | 0.15 | 1.96 | 2.09 | 1.96 | -0.43 | -0.27 | 0.28 | 1.871 | 0.536 | 42.89 | 12.4 |
| 8.0 | 3.10 | 3.05 | 3.40 | 0.10 | 0.28 | 0.07 | 1.93 | 2.24 | 2.07 | -0.27 | -0.15 | 0.28 | 1.869 | 0.556 | 45.10 | 12.6 |
| 8.1 | 3.20 | 2.91 | 3.36 | 0.10 | 0.25 | 0.07 | 1.93 | 2.30 | 2.26 | -0.18 | -0.14 | 0.28 | 1.869 | 0.579 | 47.51 | 12.8 |
| 8.2 | 3.24 | 2.85 | 3.13 | 0.16 | 0.26 | -0.02 | 2.10 | 2.24 | 2.27 | -0.08 | -0.12 | 0.32 | 1.851 | 0.596 | 49.51 | 12.8 |
| 8.3 | 3.16 | 2.92 | 3.18 | 0.11 | 0.26 | -0.07 | 2.27 | 2.31 | 2.09 | 0.15 | -0.09 | 0.22 | 1.857 | 0.599 | 50.38 | 12.9 |
| 8.4 | 2.91 | 2.77 | 3.31 | -0.17 | 0.25 | -0.02 | 2.36 | 2.52 | 2.22 | 0.25 | -0.07 | 0.17 | 1.846 | 0.640 | 54.51 | 13.4 |
| 8.5 | 2.75 | 2.54 | 3.25 | -0.34 | 0.23 | 0.05 | 2.18 | 2.45 | 2.35 | 0.05 | -0.10 | 0.23 | 1.806 | 0.644 | 55.52 | 13.0 |
| 8.6 | 2.75 | 2.48 | 3.16 | -0.24 | 0.34 | -0.02 | 2.05 | 2.32 | 2.45 | -0.10 | -0.12 | 0.34 | 1.789 | 0.636 | 55.41 | 12.6 |
| 8.7 | 2.81 | 2.44 | 2.99 | -0.15 | 0.38 | -0.17 | 1.93 | 2.26 | 2.44 | -0.03 | 0.02 | 0.36 | 1.771 | 0.623 | 54.97 | 12.3 |
| 8.8 | 2.94 | 2.43 | 2.94 | -0.22 | 0.31 | -0.29 | 1.89 | 2.14 | 2.37 | 0.06 | 0.08 | 0.27 | 1.770 | 0.602 | 53.68 | 12.1 |
| 8.9 | 3.06 | 2.50 | 2.93 | -0.35 | 0.25 | -0.33 | 1.92 | 2.04 | 2.29 | 0.00 | 0.08 | 0.15 | 1.781 | 0.584 | 52.70 | 11.9 |
| 9.0 | 3.14 | 2.63 | 3.03 | -0.35 | 0.25 | -0.34 | 1.98 | 2.01 | 2.28 | -0.10 | 0.05 | 0.07 | 1.808 | 0.578 | 52.71 | 12.1 |
| 9.1 | 3.27 | 2.75 | 3.04 | -0.36 | 0.27 | -0.33 | 2.03 | 2.08 | 2.33 | -0.15 | 0.06 | -0.06 | 1.833 | 0.585 | 53.96 | 12.4 |
| 9.2 | 3.42 | 2.82 | 3.14 | -0.35 | 0.31 | -0.24 | 2.26 | 2.18 | 2.35 | -0.22 | 0.09 | -0.15 | 1.870 | 0.605 | 56.41 | 13.0 |
| 9.3 | 3.35 | 2.80 | 3.19 | -0.31 | 0.31 | -0.11 | 2.54 | 2.36 | 2.61 | -0.31 | 0.19 | -0.19 | 1.885 | 0.665 | 62.64 | 13.9 |
| 9.4 | 3.19 | 2.70 | 2.97 | -0.25 | 0.22 | -0.01 | 2.69 | 2.39 | 2.79 | -0.35 | 0.25 | -0.11 | 1.858 | 0.706 | 67.31 | 14.2 |
| 9.5 | 3.01 | 2.68 | 2.74 | -0.17 | 0.13 | -0.04 | 2.81 | 2.41 | 2.79 | -0.42 | 0.23 | -0.03 | 1.829 | 0.730 | 70.32 | 14.2 |
| 9.6 | 2.83 | 2.66 | 2.62 | -0.06 | 0.12 | -0.11 | 2.78 | 2.47 | 2.63 | -0.39 | 0.18 | -0.06 | 1.799 | 0.730 | 70.99 | 14.0 |
| 9.7 | 2.73 | 2.59 | 2.63 | -0.03 | 0.12 | -0.05 | 2.77 | 2.51 | 2.57 | -0.38 | 0.19 | -0.16 | 1.786 | 0.733 | 72.09 | 13.9 |
| 9.8 | 2.60 | 2.58 | 2.62 | 0.09 | 0.07 | 0.08 | 2.69 | 2.43 | 2.50 | -0.37 | 0.20 | -0.12 | 1.766 | 0.720 | 71.48 | 13.5 |
| 9.9 | 2.62 | 2.70 | 2.73 | 0.14 | 0.04 | 0.07 | 2.57 | 2.55 | 2.48 | -0.28 | 0.14 | 0.01 | 1.785 | 0.710 | 71.20 | 13.6 |
| 10.0 | 2.69 | 2.56 | 2.78 | 0.15 | 0.08 | 0.01 | 2.52 | 2.71 | 2.60 | -0.24 | 0.13 | 0.02 | 1.791 | 0.729 | 73.86 | 13.9 |
| 10.1 | 2.86 | 2.42 | 2.69 | 0.17 | 0.06 | -0.01 | 2.59 | 2.67 | 2.73 | -0.21 | 0.14 | 0.02 | 1.791 | 0.744 | 76.12 | 14.2 |
| 10.2 | 2.88 | 2.42 | 2.55 | 0.18 | 0.07 | -0.02 | 2.85 | 2.56 | 2.71 | -0.16 | 0.12 | 0.00 | 1.787 | 0.758 | 78.36 | 14.3 |
| 10.3 | 2.62 | 2.53 | 2.57 | 0.17 | 0.08 | 0.00 | 3.04 | 2.61 | 2.64 | -0.14 | 0.14 | 0.02 | 1.782 | 0.775 | 80.92 | 14.5 |
| 10.4 | 2.39 | 2.55 | 2.56 | 0.23 | 0.04 | -0.03 | 2.89 | 2.73 | 2.70 | -0.14 | 0.17 | 0.04 | 1.766 | 0.786 | 82.81 | 14.6 |
| 10.5 | 2.50 | 2.50 | 2.53 | 0.27 | -0.03 | -0.04 | 2.72 | 2.84 | 2.71 | -0.07 | 0.14 | 0.02 | 1.767 | 0.780 | 83.02 | 14.5 |
| 10.6 | 2.64 | 2.45 | 2.49 | 0.29 | -0.07 | -0.05 | 2.86 | 2.93 | 2.75 | -0.01 | 0.02 | 0.03 | 1.779 | 0.799 | 85.89 | 15.0 |
| 10.7 | 2.62 | 2.38 | 2.45 | 0.32 | 0.06 | -0.08 | 3.06 | 3.05 | 2.69 | 0.06 | -0.10 | 0.05 | 1.778 | 0.824 | 89.40 | 15.4 |
| 10.8 | 2.42 | 2.21 | 2.56 | 0.31 | 0.23 | -0.16 | 3.23 | 3.13 | 2.66 | 0.19 | -0.03 | 0.01 | 1.767 | 0.851 | 93.17 | 15.8 |
| 10.9 | 2.21 | 2.09 | 2.66 | 0.22 | 0.26 | -0.16 | 3.20 | 3.10 | 2.83 | 0.27 | 0.06 | -0.13 | 1.753 | 0.868 | 95.88 | 15.9 |
| 11.0 | 2.12 | 2.03 | 2.61 | 0.13 | 0.29 | -0.03 | 3.13 | 3.12 | 3.05 | 0.29 | 0.17 | -0.18 | 1.744 | 0.888 | 99.05 | 16.2 |
| 11.5 | 1.64 | 1.59 | 1.86 | -0.08 | -0.11 | -0.05 | 3.07 | 3.07 | 3.27 | 0.19 | 0.31 | -0.08 | 1.622 | 0.967 | 112.70 | 16.9 |
| 12.0 | 1.39 | 1.13 | 1.72 | -0.25 | -0.15 | 0.00 | 2.89 | 2.85 | 2.84 | 0.26 | 0.19 | -0.11 | 1.517 | 0.942 | 114.59 | 16.1 |
| 12.5 | 1.21 | 0.95 | 1.53 | -0.34 | -0.13 | 0.12 | 2.85 | 2.79 | 3.02 | 0.05 | 0.25 | -0.11 | 1.478 | 0.977 | 123.74 | 16.9 |
| 13.0 | 1.01 | 0.72 | 1.06 | -0.22 | -0.22 | 0.06 | 2.48 | 2.40 | 3.03 | 0.05 | 0.03 | -0.01 | 1.365 | 0.965 | 127.19 | 16.4 |
| 13.5 | 1.04 | 0.87 | 0.66 | -0.35 | -0.18 | 0.11 | 2.47 | 2.15 | 2.72 | -0.05 | -0.10 | 0.06 | 1.314 | 0.932 | 127.50 | 15.8 |
| 14.0 | 0.88 | 0.81 | 0.69 | -0.22 | -0.09 | -0.02 | 2.42 | 2.27 | 2.25 | -0.15 | -0.04 | -0.01 | 1.273 | 0.909 | 129.00 | 15.2 |
| 14.5 | 0.86 | 0.66 | 0.85 | -0.30 | -0.12 | 0.10 | 2.35 | 1.98 | 2.18 | -0.18 | -0.02 | -0.05 | 1.245 | 0.871 | 128.03 | 14.4 |
| 15.0 | 0.64 | 0.81 | 0.91 | -0.07 | -0.06 | 0.16 | 2.14 | 1.89 | 2.05 | -0.19 | -0.12 | -0.01 | 1.217 | 0.834 | 126.76 | 13.2 |
| 15.5 | 0.64 | 0.76 | 0.82 | -0.05 | -0.09 | 0.13 | 2.03 | 1.93 | 2.09 | -0.20 | -0.03 | 0.10 | 1.202 | 0.839 | 131.80 | 13.5 |
| 16.0 | 0.61 | 0.62 | 0.64 | 0.07 | 0.01 | 0.01 | 1.96 | 1.86 | 1.99 | -0.21 | -0.11 | 0.10 | 1.152 | 0.840 | 136.25 | 13.6 |
| 16.5 | 0.67 | 0.71 | 0.81 | 0.14 | 0.11 | -0.05 | 1.95 | 1.76 | 1.96 | -0.15 | -0.11 | 0.10 | 1.173 | 0.804 | 134.46 | 12.6 |
| 17.0 | 0.71 | 0.75 | 0.64 | 0.11 | 0.10 | -0.07 | 2.08 | 1.91 | 2.15 | -0.06 | 0.00 | 0.00 | 1.197 | 0.855 | 147.36 | 13.9 |
| 17.5 | 0.48 | 0.64 | 0.45 | 0.13 | 0.07 | 0.00 | 2.21 | 1.93 | 2.06 | -0.02 | 0.07 | 0.06 | 1.153 | 0.897 | 159.07 | 15.2 |
| 18.0 | 0.28 | 0.41 | 0.25 | 0.00 | 0.04 | -0.03 | 1.95 | 1.95 | 1.87 | 0.03 | 0.09 | 0.01 | 1.064 | 0.905 | 165.12 | 16.3 |
| 18.5 | 0.18 | 0.29 | 0.19 | 0.12 | 0.00 | -0.06 | 1.91 | 1.84 | 1.96 | -0.03 | 0.07 | 0.05 | 1.034 | 0.922 | 172.79 | 17.1 |
| 19.0 | 0.03 | 0.06 | 0.08 | 0.02 | -0.06 | -0.06 | 1.84 | 1.79 | 1.78 | 0.11 | 0.00 | -0.01 | 0.965 | 0.934 | 179.83 | 18.5 |
| 19.5 | -0.02 | -0.06 | -0.06 | 0.02 | -0.02 | 0.01 | 1.59 | 1.63 | 1.67 | 0.04 | -0.01 | -0.02 | 0.890 | 0.917 | 181.19 | 19.3 |
| 20.0 | -0.17 | -0.17 | -0.13 | -0.07 | -0.01 | 0.02 | 1.50 | 1.40 | 1.51 | 0.03 | 0.00 | 0.02 | 0.812 | 0.904 | 183.27 | 20.8 |
| 20.5 | -0.17 | -0.13 | -0.11 | -0.03 | -0.02 | -0.01 | 1.22 | 1.21 | 1.30 | 0.01 | -0.03 | -0.02 | 0.746 | 0.832 | 172.77 | 20.3 |
| 21.0 | -0.09 | -0.04 | -0.07 | -0.05 | -0.01 | -0.01 | 1.07 | 1.05 | 1.17 | -0.02 | 0.00 | -0.03 | 0.719 | 0.762 | 162.21 | 18.7 |
| 21.5 | 0.01 | 0.04 | -0.03 | -0.05 | 0.02 | 0.01 | 1.01 | 1.04 | 1.07 | -0.03 | 0.00 | -0.03 | 0.722 | 0.719 | 156.59 | 17.1 |
| 22.0 | 0.04 | 0.04 | 0.03 | -0.06 | -0.05 | 0.04 | 1.02 | 0.99 | 1.05 | -0.09 | -0.02 | 0.03 | 0.726 | 0.702 | 156.56 | 16.5 |
| 22.5 | 0.06 | 0.07 | 0.02 | 0.01 | -0.01 | -0.02 | 0.89 | 0.87 | 0.90 | -0.06 | -0.01 | 0.01 | 0.685 | 0.649 | 148.05 | 16.0 |
| 23.0 | 0.05 | 0.06 | -0.01 | 0.02 | 0.00 | 0.02 | 0.88 | 0.87 | 0.87 | -0.05 | 0.01 | -0.01 | 0.673 | 0.650 | 151.41 | 16.4 |

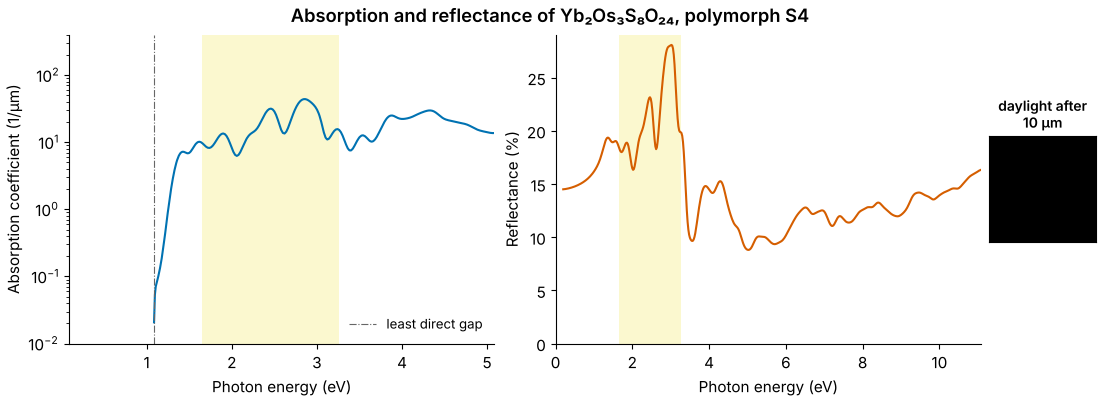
The absorption coefficient of the mean permittivity (left), and the reflectance face on as a mean over polarisations, smoothed by 0.05 eV (middle), moved up by 0.50 eV to HSE06's gap. Yellow marks the visible range. The square is the colour of daylight after 10 µm of the crystal, with no loss to reflection.

Daylight that has passed 10 µm of the crystal has the CIELAB coordinates L* 0, a* 0, b* 0, which is black. With no shift it has L* 0, a* 0, b* 0, which is black. Daylight and the eye are the CIE's standards, D65 and the observer of 1931.

These are the most prominent peaks of the mean ε₂ between bands below 11 eV, after smoothing by 0.1 eV. The shares are those of the transitions within 0.25 eV of each, by the shells on which they start and end.

| Energy (eV) | ε₂ | Largest shares |
| --- | --- | --- |
| 1.82 | 2.68 | Os d → Os d 45%, O p → Os d 11% and Os d → S p 10% |
| 2.40 | 4.50 | Os d → Os d 46%, O p → Os d 16% and Os d → O p 10% |
| 2.80 | 4.85 | Os d → Os d 44%, O p → Os d 15% and Os d → S p 9% |
| 4.22 | 2.21 | O p → Os d 30% and Os d → Os d 27% |

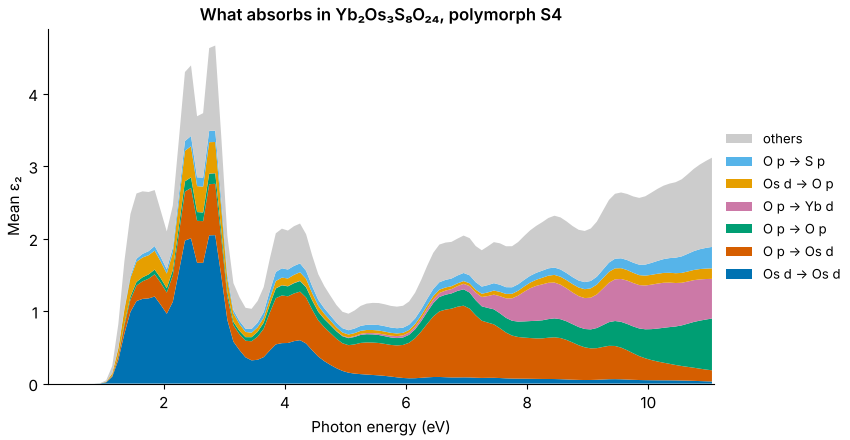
The mean ε₂, moved up by 0.50 eV to HSE06's gap, smoothed by 0.1 eV and split by the shells on which its transitions start and end. The shares are those at the coarser mesh's points, by the states' weights in the atoms' spheres.

#### Energy loss and films

A fast electron loses energy in proportion to −Im(1/ε), which peaks at a plasmon, where ε₁ passes through zero. A peak at which ε₁ stays far from zero comes from transitions between bands, and the main plasmon can lie above the range shown. Local fields, which are left out, move such peaks, and transitions above 30 eV count here only by their static part. The curve is highest near the end of its range, and isn't reliable there, since local fields can damp such a rise strongly and the calculated bands are running out.

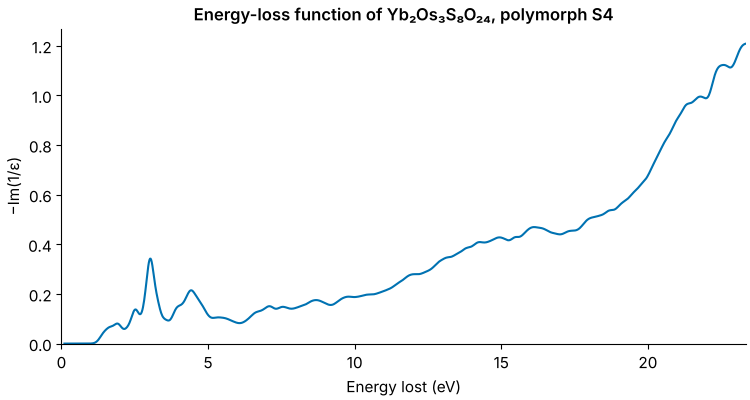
The loss function of the mean permittivity, as fast electrons would see it at small angles, moved up by 0.50 eV to HSE06's gap, smoothed by 0.1 eV.

| Peak (eV) | −Im(1/ε) | ε₁ there | ε₂ there |
| --- | --- | --- | --- |
| 3.04 | 0.34 | 0.60 | 1.56 |
| 4.42 | 0.21 | 2.09 | 1.83 |

A free-standing film of thickness d passes the share |(1 − r²) e^(iδ) / (1 − r² e^(2iδ))|² of the light, with r = (√ε − 1)/(√ε + 1) and δ = 2π √ε d/λ. The table gives it in %, for the mean permittivity.

| Wavelength (nm) | 50 nm | 200 nm | 1000 nm |
| --- | --- | --- | --- |
| 193 | 19.5 | 0.2 | 0.0 |
| 248 | 43.9 | 5.3 | 0.0 |
| 355 | 43.2 | 8.5 | 0.0 |
| 405 | 43.4 | 3.2 | 0.0 |
| 486 | 29.3 | 1.7 | 0.0 |
| 589 | 36.8 | 15.2 | 0.0 |
| 656 | 30.4 | 4.7 | 0.0 |
| 1064 | 63.1 | 94.6 | 65.9 |
| 1550 | 83.1 | 54.4 | 96.9 |
| 2500 | 93.2 | 57.3 | 84.7 |

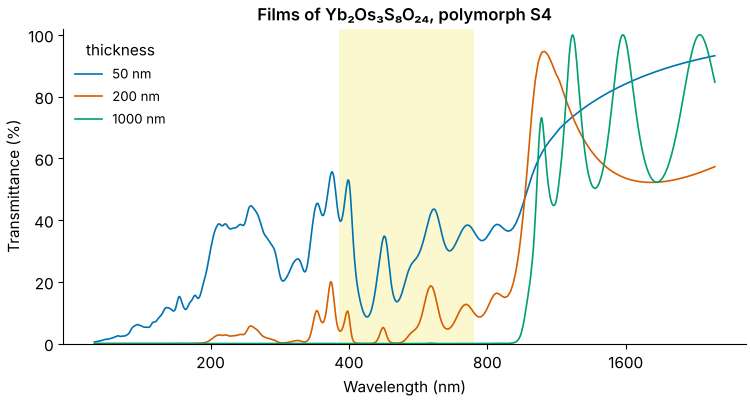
The transmittance of free-standing films of fine grains, with their interference fringes, moved up by 0.50 eV to HSE06's gap. Yellow marks the visible range.

#### Refractive index

Under the gap the principal indices are the roots of the tensor's eigenvalues, and the birefringence is the greatest less the least. The lattice's part, which lowers the index in the infrared, is left out.

| Wavelength (nm) | Least | Middle | Greatest | Mean | Birefringence |
| --- | --- | --- | --- | --- | --- |
| 1550 | 1.878 | 2.004 | 3.052 | 2.311 | 1.174 |
| 2500 | 1.871 | 1.988 | 2.933 | 2.264 | 1.062 |
| 5000 | 1.867 | 1.981 | 2.888 | 2.245 | 1.020 |

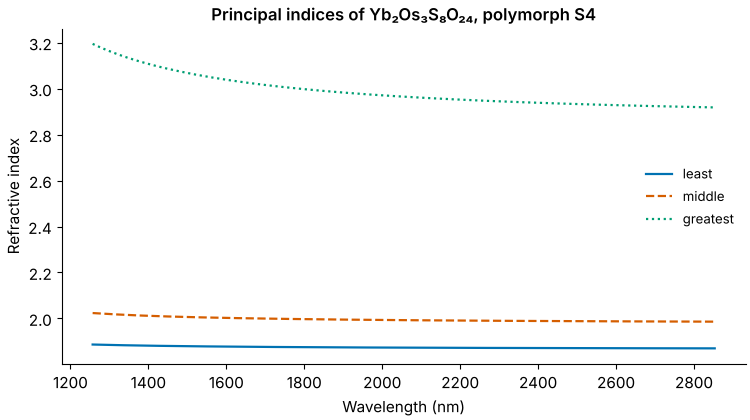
The three principal refractive indices where the crystal doesn't absorb by direct transitions, moved up by 0.50 eV to HSE06's gap. The lattice's part is left out.

Up to 0.81 eV the mean permittivity fits Sellmeier's form n² = 3.7940 + 1.4257 λ²/(λ² − 0.52661), with λ in µm, and misses by 1.9e-04 as a root mean square. From it come the group index, n − λ dn/dλ, and the dispersion of the group velocity, λ³/(2πc²) d²n/dλ². The lattice's part, which turns the dispersion negative in the infrared, is left out.

| Wavelength (nm) | Index | Group index | Dispersion (fs²/mm) |
| --- | --- | --- | --- |
| 1550 | 2.371 | 2.587 | 2393 |
| 2500 | 2.313 | 2.375 | 916 |

#### As a solar absorber

A film of thickness d with a mirror behind it absorbs the share 1 − exp(−2αd) of each energy in the standard spectrum AM1.5G (ASTM G173, 1000 W/m²), which gives its short-circuit current J. Its dark current is taken as the emission of a perfect absorber with its gap of 1.0844 eV, without spin–orbit coupling, at 300 K: J₀ = 2πq (kT)³ (x² + 2x + 2) exp(−x)/(h³c²) = 3.06e-13 mA/cm², with q the electron's charge and x the gap over kT. So a weak edge lowers the current, and isn't allowed to raise the open-circuit voltage, V = kT ln(J/J₀ + 1)/q. The efficiency is the greatest power on the diode's curve, J × V × the fill factor, over the sunlight's. All the sunlight above the gap would give 44.5 mA/cm² and 32.5%, which is Shockley and Queisser's limit. Defects, reflection and transport are left out.

| Thickness (nm) | J (mA/cm²) | Share of the light above the gap (%) | V (V) | Fill factor | Efficiency (%) |
| --- | --- | --- | --- | --- | --- |
| 50 | 23.78 | 53 | 0.827 | 0.864 | 17.0 |
| 100 | 31.36 | 70 | 0.834 | 0.865 | 22.6 |
| 200 | 36.14 | 81 | 0.838 | 0.865 | 26.2 |
| 500 | 38.72 | 87 | 0.839 | 0.865 | 28.1 |
| 1000 | 40.13 | 90 | 0.840 | 0.866 | 29.2 |
| 2000 | 41.53 | 93 | 0.841 | 0.866 | 30.2 |
| 5000 | 43.17 | 97 | 0.842 | 0.866 | 31.5 |

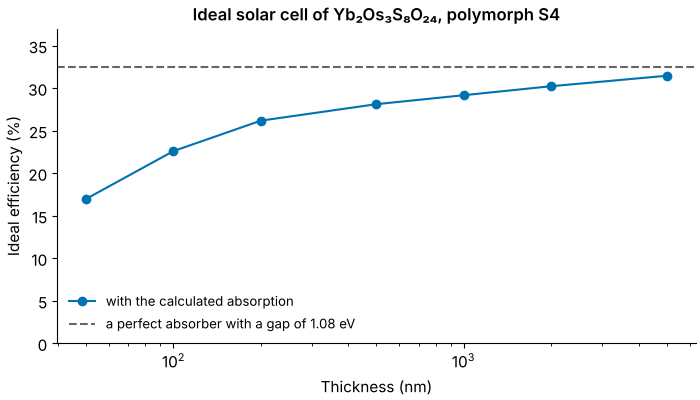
An ideal solar cell's efficiency against the film's thickness, with two passes of the light and a perfect absorber's dark current.

#### Error bars

Each value was found again from the coarser mesh's spectrum, and with the gap raised by its own error bar. Its error bar is the root of the sum of the two changes' squares. That covers the sampling of the Brillouin zone alone. The last column has each value with r²SCAN+rVV10+U's own gap. Neither covers excitons, local fields or the lattice's motion.

|  | Finer mesh | Coarser mesh | Gap raised by its error bar | ± | With no shift |
| --- | --- | --- | --- | --- | --- |
| Mean electronic permittivity after the shift | 5.219 | 7.201 | 5.219 | 1.981 | 5.957 |
| Least principal permittivity | 3.484 | 3.491 | 3.484 | 0.008 | 3.655 |
| Greatest principal permittivity | 8.257 | 14.199 | 8.257 | 5.942 | 10.017 |
| Mean index at 1550 nm | 2.3115 | 2.8306 | 2.3115 | 0.5191 | – |
| Birefringence at 1550 nm without local fields | 1.1745 | 2.7288 | 1.1745 | 1.5543 | – |
| Energy at which absorption first reaches 1 per µm (eV) | 1.253 | 1.086 | 1.253 | 0.166 | 0.777 |
| Absorption 0.5 eV above the least direct gap (1/µm) | 9.70 | 7.92 | 9.70 | 1.79 | 6.51 |
| Absorption 1 eV above the least direct gap (1/µm) | 6.69 | 7.55 | 6.69 | 0.87 | 4.98 |
| Ideal solar efficiency of a 500 nm film (%) | 28.12 | 32.43 | 28.12 | 4.31 | 16.49 |
| Ideal solar efficiency of a 2 µm film (%) | 30.23 | 32.44 | 30.23 | 2.21 | 17.47 |
| Solar limit of a perfect absorber with the same gap (%) | 32.46 | 32.46 | 32.46 | 0.00 | 18.39 |
| Reflectance at 589 nm (%) | 17.75 | 17.07 | 17.75 | 0.68 | 15.99 |

The error bar of HSE06's gaps is the 0.0000 eV between its two meshes, and covers the mesh alone.

#### Limits

The filling of the f shell comes from one start, and other fillings weren't searched here.

The band edges were sought only at the meshes' points, so the gaps are upper limits, which the error bars don't cover.

The shift rests on HSE06. Another hybrid can give another gap, which the error bars don't cover.

Local fields differ between the axes, so they can change the birefringence by far more than its error bar here. A self-consistent response to a field includes them, and this spectrum doesn't.

Gaussians at a few k-points give the absorption just above the edge as separate bumps, and what they spill under the least direct gap is cut from ε₂ but kept in ε₁. So the onset and any thin film's efficiency are rough.

Transitions within an open shell (d–d or f–f), which are weak but can set a crystal's colour, aren't described by independent electrons. Nor are the multiplets and the pull of a hole left in such a shell, so an edge that starts on one is rough.

HSE06's gap may not have fully settled, since a run with more cycles gives a slightly different one. The error bars don't cover that.

Not in the loss function: the higher bands that are left out lower its peak, often by over 10% in height, and can make another peak the highest. They also raise the permittivity, by up to about 8% in other structures.

Further known sources of error: the electrons' incomplete convergence.

## Carrier masses of Yb2Os3S8O24 (S4)

The bands are VASP's, in r²SCAN, with a Hubbard U where the polymorph has one.

The values are those of state S4, which stands for the polymorph.

### The bands

The cell, in Å, is the one relaxed in r²SCAN+rVV10, with 37 atoms. Tensors below are in its Cartesian frame, directions in square brackets are the nearest short multiples of its vectors, within 8°, and k-points are fractions of its reciprocal vectors.

```
    7.9176    -0.0437     0.0425
   -2.0093     8.0660    -0.0036
   -0.6808    -2.7616     8.0367
```

The density was found in r²SCAN+U without spin–orbit coupling, in VASP, with plane waves to 500 eV on a 4×4×3 mesh. rVV10, which serves the forces, is left out. The density didn't settle in the first tries, of 100 and 200 steps. The energy was then minimised directly in 76 steps, and the iterations shown are a restart from those orbitals. U − J is 5.7 eV on Yb f, as fixed by matching HSE06's gap in this compound; 1.4 eV on Os d, as fixed by matching half of HSE06's gap in this compound. In the run that relaxed it, with no Hubbard term, the cell was a metal. The moments were started parallel, which needn't be the lowest order, with a net 4 μB, and the cell ended with 4.0. That state is kept at every temperature. That parts the two spins' edges by 87 meV for holes and 326 meV for electrons. Once heat disorders the moments both spins would count alike, which can double a band's effective density of states and add up to (k/e) ln 2 to the size of its Seebeck coefficient.

VASP printed these iterations, with the energy, its change and the residuals:

```
       N       E                     dE             d eps       ncg     rms          rms(c)
DAV:   1    -0.490565294700E+03   -0.49057E+03   -0.74784E-05 15315   0.638E-02    0.362E-02
DAV:   2    -0.490565295308E+03   -0.60769E-06   -0.16098E-05 14766   0.365E-02    0.283E-02
DAV:   3    -0.490565296720E+03   -0.14115E-05   -0.86478E-06 15063   0.206E-02    0.315E-02
DAV:   4    -0.490565297709E+03   -0.98966E-06   -0.58576E-06 14451   0.200E-02    0.389E-02
DAV:   5    -0.490565298071E+03   -0.36160E-06   -0.38657E-06 14820   0.135E-02
   1 F= -.49056530E+03 E0= -.49056530E+03  d E =-.132347E-23  mag=     4.0000
```

Transport needs the bands' slopes within a few kT of each edge, which a uniform mesh smooths over where a valley is narrow. So the levels were found on a 6×6×6 mesh, and its spacing was then halved, up to three times, wherever a band bends sharply near an edge. That gave 310 distinct k-points, 112 of them on the uniform mesh. 10 valence and 8 conduction levels come within 1.2 eV of the edges, and BoltzTraP2 fitted each by a Fourier series that reaches 89 Å in real space. The density, the levels and the fit took 15412 s on 60 CPUs (Intel Xeon).

These are the levels in eV that VASP returned at the 160 k-points that come nearest to either edge, with the nearest first. V1 is the highest valence level and C1 the lowest conduction level.

| k | V3 | V2 | V1 | C1 | C2 | C3 |
| --- | --- | --- | --- | --- | --- | --- |
| (0, 0, 0) | 3.4847 | 3.5009 | 4.0045 | 4.5482 | 4.5909 | 4.7073 |
| (0.333, 0.167, −0.167) | 3.5641 | 3.8121 | 3.9111 | 4.5441 | 4.5766 | 4.5935 |
| (0.333, 0.167, −0.25) | 3.5590 | 3.8113 | 3.9131 | 4.5441 | 4.5781 | 4.5906 |
| (0.25, 0.25, −0.25) | 3.5574 | 3.8062 | 3.9132 | 4.5442 | 4.5770 | 4.5972 |
| (0.25, 0.25, −0.333) | 3.5521 | 3.8057 | 3.9151 | 4.5444 | 4.5782 | 4.5938 |
| (0.333, 0.167, −0.333) | 3.5536 | 3.8112 | 3.9151 | 4.5445 | 4.5779 | 4.5892 |
| (0.25, 0.25, −0.167) | 3.5626 | 3.8071 | 3.9113 | 4.5446 | 4.5751 | 4.6009 |
| (0.333, 0.167, −0.083) | 3.5677 | 3.8134 | 3.9097 | 4.5447 | 4.5745 | 4.5960 |
| (0.25, 0.25, −0.417) | 3.5481 | 3.8060 | 3.9165 | 4.5449 | 4.5780 | 4.5924 |
| (0.333, 0.167, −0.417) | 3.5496 | 3.8116 | 3.9165 | 4.5451 | 4.5756 | 4.5902 |
| (0.417, 0.083, −0.167) | 3.5641 | 3.8175 | 3.9105 | 4.5453 | 4.5786 | 4.5880 |
| (0.417, 0.083, −0.083) | 3.5677 | 3.8183 | 3.9091 | 4.5453 | 4.5774 | 4.5897 |
| (0.25, 0.25, 0.5) | 3.5466 | 3.8068 | 3.9171 | 4.5454 | 4.5760 | 4.5939 |
| (0.25, 0.25, −0.083) | 3.5662 | 3.8085 | 3.9099 | 4.5454 | 4.5731 | 4.6036 |
| (0.333, 0.167, 0) | 3.5686 | 3.8146 | 3.9091 | 4.5456 | 4.5723 | 4.5976 |
| (0.333, 0.167, 0.5) | 3.5480 | 3.8125 | 3.9170 | 4.5457 | 4.5728 | 4.5924 |
| (0.417, 0.083, 0) | 3.5689 | 3.8191 | 3.9085 | 4.5458 | 4.5755 | 4.5913 |
| (0.167, 0.333, −0.333) | 3.5488 | 3.8028 | 3.9145 | 4.5459 | 4.5783 | 4.6001 |
| (0.167, 0.333, −0.25) | 3.5543 | 3.8034 | 3.9127 | 4.5459 | 4.5765 | 4.6045 |
| (0.25, 0.25, 0.417) | 3.5476 | 3.8079 | 3.9165 | 4.5459 | 4.5738 | 4.5968 |
| (0.417, 0.083, −0.25) | 3.5588 | 3.8169 | 3.9125 | 4.5459 | 4.5779 | 4.5872 |
| (0.5, 0, 0) | 3.5688 | 3.8209 | 3.9082 | 4.5461 | 4.5782 | 4.5878 |
| (0.333, 0.167, 0.417) | 3.5489 | 3.8136 | 3.9164 | 4.5462 | 4.5706 | 4.5947 |
| (0.25, 0.25, 0.333) | 3.5510 | 3.8091 | 3.9150 | 4.5463 | 4.5719 | 4.5998 |
| (0.5, 0, 0.083) | 3.5673 | 3.8207 | 3.9087 | 4.5463 | 4.5776 | 4.5879 |
| (0.167, 0.333, −0.167) | 3.5597 | 3.8044 | 3.9109 | 4.5464 | 4.5748 | 4.6086 |
| (0.167, 0.333, −0.417) | 3.5448 | 3.8028 | 3.9159 | 4.5464 | 4.5794 | 4.5970 |
| (0.25, 0.25, 0) | 3.5671 | 3.8098 | 3.9094 | 4.5464 | 4.5714 | 4.6050 |
| (0.333, 0.167, 0.083) | 3.5666 | 3.8155 | 3.9095 | 4.5466 | 4.5702 | 4.5983 |
| (0.333, 0.167, 0.333) | 3.5523 | 3.8147 | 3.9149 | 4.5467 | 4.5691 | 4.5965 |
| (0.25, 0.25, 0.25) | 3.5558 | 3.8101 | 3.9130 | 4.5467 | 4.5706 | 4.6024 |
| (0.417, 0.083, 0.083) | 3.5671 | 3.8196 | 3.9090 | 4.5467 | 4.5732 | 4.5924 |
| (0.417, 0.083, −0.333) | 3.5534 | 3.8169 | 3.9145 | 4.5467 | 4.5753 | 4.5883 |
| (0.167, 0.333, 0.5) | 3.5433 | 3.8033 | 3.9165 | 4.5469 | 4.5789 | 4.5969 |
| (0.5, 0, 0.167) | 3.5634 | 3.8204 | 3.9101 | 4.5471 | 4.5758 | 4.5885 |
| (0.25, 0.25, 0.083) | 3.5652 | 3.8106 | 3.9098 | 4.5471 | 4.5703 | 4.6051 |
| (0.25, 0.25, 0.167) | 3.5610 | 3.8107 | 3.9112 | 4.5471 | 4.5700 | 4.6042 |
| (0.333, 0.167, 0.25) | 3.5572 | 3.8154 | 3.9128 | 4.5471 | 4.5684 | 4.5977 |
| (0.333, 0.167, 0.167) | 3.5625 | 3.8157 | 3.9109 | 4.5472 | 4.5688 | 4.5983 |
| (0.167, 0.333, 0.417) | 3.5446 | 3.8040 | 3.9160 | 4.5473 | 4.5770 | 4.5997 |
| (0.167, 0.333, −0.083) | 3.5634 | 3.8056 | 3.9096 | 4.5473 | 4.5734 | 4.6114 |
| (0.167, 0.333, 0.333) | 3.5481 | 3.8050 | 3.9146 | 4.5476 | 4.5751 | 4.6035 |
| (0.083, 0.417, −0.333) | 3.5455 | 3.8023 | 3.9138 | 4.5476 | 4.5783 | 4.6054 |
| (0.417, 0.083, −0.417) | 3.5494 | 3.8172 | 3.9159 | 4.5476 | 4.5722 | 4.5901 |
| (0.417, 0.083, 0.167) | 3.5629 | 3.8197 | 3.9103 | 4.5477 | 4.5708 | 4.5930 |
| (0.083, 0.417, −0.25) | 3.5510 | 3.8030 | 3.9121 | 4.5478 | 4.5765 | 4.6102 |
| (0.083, 0.417, −0.417) | 3.5415 | 3.8021 | 3.9152 | 4.5479 | 4.5799 | 4.6016 |
| (0.167, 0.333, 0.25) | 3.5531 | 3.8061 | 3.9127 | 4.5479 | 4.5736 | 4.6073 |
| (0.167, 0.333, 0) | 3.5645 | 3.8067 | 3.9092 | 4.5480 | 4.5725 | 4.6126 |
| (0.5, 0, 0.25) | 3.5580 | 3.8202 | 3.9121 | 4.5481 | 4.5733 | 4.5894 |
| (0.083, 0.417, 0.5) | 3.5400 | 3.8022 | 3.9157 | 4.5482 | 4.5803 | 4.6004 |
| (0.167, 0.333, 0.167) | 3.5584 | 3.8069 | 3.9110 | 4.5483 | 4.5726 | 4.6103 |
| (0.083, 0.417, −0.167) | 3.5566 | 3.8039 | 3.9104 | 4.5483 | 4.5752 | 4.6144 |
| (0.417, 0.083, 0.5) | 3.5477 | 3.8179 | 3.9164 | 4.5483 | 4.5699 | 4.5918 |
| (0.167, 0.333, 0.083) | 3.5625 | 3.8071 | 3.9097 | 4.5484 | 4.5722 | 4.6121 |
| (0.083, 0.417, 0.417) | 3.5413 | 3.8026 | 3.9152 | 4.5485 | 4.5791 | 4.6026 |
| (0.25, 0.167, −0.083) | 3.5638 | 3.8270 | 3.8592 | 4.5485 | 4.5786 | 4.6257 |
| (0.417, 0.083, 0.25) | 3.5576 | 3.8195 | 3.9123 | 4.5485 | 4.5690 | 4.5934 |
| (0, 0.5, 0.5) | 3.5386 | 3.8022 | 3.9153 | 4.5486 | 4.5807 | 4.6019 |
| (0, 0.5, 0.417) | 3.5400 | 3.8023 | 3.9149 | 4.5486 | 4.5799 | 4.6036 |
| (0, 0.5, 0.333) | 3.5440 | 3.8028 | 3.9136 | 4.5487 | 4.5781 | 4.6077 |
| (0.083, 0.417, 0.333) | 3.5451 | 3.8033 | 3.9140 | 4.5487 | 4.5772 | 4.6068 |
| (0.417, 0.083, 0.417) | 3.5489 | 3.8185 | 3.9159 | 4.5487 | 4.5685 | 4.5929 |
| (0, 0.5, 0.25) | 3.5494 | 3.8035 | 3.9119 | 4.5489 | 4.5765 | 4.6125 |
| (0.083, 0.417, −0.083) | 3.5605 | 3.8049 | 3.9093 | 4.5489 | 4.5743 | 4.6172 |
| (0.167, 0.25, −0.167) | 3.5574 | 3.8218 | 3.8597 | 4.5489 | 4.5804 | 4.6295 |
| (0.167, 0.25, −0.083) | 3.5608 | 3.8242 | 3.8591 | 4.5489 | 4.5793 | 4.6327 |
| (0.417, 0.083, 0.333) | 3.5525 | 3.8191 | 3.9144 | 4.5489 | 4.5682 | 4.5935 |
| (0, 0, 0.167) | 3.4841 | 3.5008 | 3.9995 | 4.5498 | 4.5914 | 4.7017 |
| (0.083, 0.417, 0.25) | 3.5503 | 3.8042 | 3.9122 | 4.5490 | 4.5757 | 4.6112 |
| (0.25, 0.167, 0) | 3.5652 | 3.8292 | 3.8597 | 4.5490 | 4.5773 | 4.6272 |
| (0.25, 0.167, −0.167) | 3.5604 | 3.8246 | 3.8600 | 4.5490 | 4.5798 | 4.6224 |
| (0.5, 0, 0.333) | 3.5527 | 3.8200 | 3.9141 | 4.5492 | 4.5708 | 4.5905 |
| (0.333, 0.083, 0) | 3.5659 | 3.8317 | 3.8600 | 4.5492 | 4.5775 | 4.6207 |
| (0.333, 0.083, −0.083) | 3.5643 | 3.8297 | 3.8597 | 4.5492 | 4.5787 | 4.6188 |
| (0, 0.5, 0.167) | 3.5550 | 3.8044 | 3.9103 | 4.5493 | 4.5754 | 4.6165 |
| (0.167, −0.167, 0.167) | 3.4823 | 3.5018 | 3.9896 | 4.5493 | 4.5907 | 4.7076 |
| (0.083, 0.417, 0.167) | 3.5558 | 3.8051 | 3.9106 | 4.5493 | 4.5747 | 4.6150 |
| (0.083, 0.417, 0) | 3.5617 | 3.8055 | 3.9089 | 4.5494 | 4.5739 | 4.6182 |
| (0.167, 0, 0) | 3.5190 | 3.5439 | 3.9573 | 4.5495 | 4.5880 | 4.7102 |
| (0.167, −0.167, 0) | 3.4832 | 3.5042 | 3.9946 | 4.5495 | 4.5910 | 4.7056 |
| (0.083, 0.333, −0.167) | 3.5530 | 3.8192 | 3.8604 | 4.5495 | 4.5813 | 4.6343 |
| (0.083, 0.417, 0.083) | 3.5600 | 3.8056 | 3.9094 | 4.5495 | 4.5740 | 4.6174 |
| (0, 0.167, −0.167) | 3.5088 | 3.5471 | 3.9492 | 4.5497 | 4.5899 | 4.7046 |
| (0, 0.5, 0.083) | 3.5591 | 3.8051 | 3.9092 | 4.5497 | 4.5748 | 4.6192 |
| (0, 0.167, 0) | 3.5094 | 3.5463 | 3.9573 | 4.5498 | 4.5900 | 4.7038 |
| (0.167, 0.25, 0) | 3.5623 | 3.8262 | 3.8598 | 4.5498 | 4.5782 | 4.6338 |
| (0, 0.5, 0) | 3.5606 | 3.8054 | 3.9088 | 4.5499 | 4.5746 | 4.6202 |
| (0.167, 0.25, −0.25) | 3.5530 | 3.8199 | 3.8614 | 4.5499 | 4.5813 | 4.6250 |
| (0.5, 0, 0.417) | 3.5488 | 3.8200 | 3.9156 | 4.5499 | 4.5691 | 4.5913 |
| (0.083, 0.333, −0.083) | 3.5567 | 3.8213 | 3.8600 | 4.5500 | 4.5804 | 4.6371 |
| (0.083, 0.333, −0.25) | 3.5483 | 3.8173 | 3.8620 | 4.5501 | 4.5821 | 4.6301 |
| (0.5, 0, 0.5) | 3.5474 | 3.8200 | 3.9162 | 4.5502 | 4.5684 | 4.5916 |
| (0.333, 0.083, 0.083) | 3.5650 | 3.8330 | 3.8615 | 4.5502 | 4.5763 | 4.6209 |
| (0.333, 0.083, −0.167) | 3.5608 | 3.8276 | 3.8607 | 4.5504 | 4.5798 | 4.6155 |
| (0.25, 0.167, 0.083) | 3.5644 | 3.8306 | 3.8614 | 4.5505 | 4.5762 | 4.6268 |
| (0.417, 0, 0) | 3.5645 | 3.8322 | 3.8602 | 4.5505 | 4.5785 | 4.6155 |
| (0.25, 0.167, −0.25) | 3.5562 | 3.8228 | 3.8619 | 4.5506 | 4.5807 | 4.6180 |
| (0, 0.417, −0.167) | 3.5494 | 3.8160 | 3.8622 | 4.5507 | 4.5822 | 4.6352 |
| (0.417, 0, 0.083) | 3.5639 | 3.8331 | 3.8617 | 4.5507 | 4.5777 | 4.6164 |
| (0.333, −0.333, 0.167) | 3.4785 | 3.4969 | 3.9729 | 4.5508 | 4.5906 | 4.7042 |
| (0.333, −0.333, 0.333) | 3.4729 | 3.4904 | 3.9639 | 4.5508 | 4.5912 | 4.7014 |
| (0, 0.417, −0.25) | 3.5445 | 3.8142 | 3.8638 | 4.5508 | 4.5830 | 4.6315 |
| (0.167, 0, −0.167) | 3.5191 | 3.5450 | 3.9492 | 4.5510 | 4.5888 | 4.7047 |
| (0.167, −0.333, 0.167) | 3.5021 | 3.5456 | 3.9323 | 4.5510 | 4.5911 | 4.7029 |
| (0.167, 0.167, 0) | 3.5503 | 3.7511 | 3.8652 | 4.5511 | 4.5832 | 4.6763 |
| (0.083, 0.333, 0) | 3.5584 | 3.8229 | 3.8609 | 4.5511 | 4.5796 | 4.6379 |
| (0.167, 0.167, −0.167) | 3.5466 | 3.7514 | 3.8583 | 4.5512 | 4.5840 | 4.6736 |
| (0.5, 0.5, 0.5) | 3.4655 | 3.4800 | 3.9530 | 4.5512 | 4.5932 | 4.6931 |
| (0.417, 0, −0.083) | 3.5626 | 3.8307 | 3.8600 | 4.5513 | 4.5793 | 4.6132 |
| (0.167, 0, 0.167) | 3.5191 | 3.5442 | 3.9559 | 4.5514 | 4.5883 | 4.7059 |
| (0.333, −0.167, 0.167) | 3.5161 | 3.5397 | 3.9427 | 4.5514 | 4.5867 | 4.7076 |
| (0, 0.417, −0.083) | 3.5535 | 3.8178 | 3.8619 | 4.5514 | 4.5815 | 4.6376 |
| (0.167, 0.25, 0.083) | 3.5615 | 3.8273 | 3.8616 | 4.5514 | 4.5774 | 4.6329 |
| (0.167, −0.167, 0.333) | 3.4806 | 3.5002 | 3.9802 | 4.5515 | 4.5913 | 4.7004 |
| (0.083, 0.333, −0.333) | 3.5441 | 3.8161 | 3.8643 | 4.5515 | 4.5827 | 4.6255 |
| (0, 0.333, −0.167) | 3.5367 | 3.7551 | 3.8509 | 4.5516 | 4.5866 | 4.6750 |
| (0.333, −0.167, 0) | 3.5180 | 3.5408 | 3.9445 | 4.5517 | 4.5871 | 4.7054 |
| (0.5, 0.5, 0.333) | 3.4703 | 3.4852 | 3.9575 | 4.5517 | 4.5928 | 4.6942 |
| (0, 0.417, −0.333) | 3.5400 | 3.8129 | 3.8660 | 4.5517 | 4.5836 | 4.6274 |
| (0.167, −0.167, −0.167) | 3.4826 | 3.5055 | 3.9900 | 4.5518 | 4.5922 | 4.6959 |
| (0.333, 0, 0) | 3.5526 | 3.7504 | 3.8645 | 4.5518 | 4.5813 | 4.6689 |
| (0.417, 0, 0.167) | 3.5608 | 3.8331 | 3.8640 | 4.5518 | 4.5770 | 4.6159 |
| (0.5, 0.083, −0.083) | 3.5620 | 3.8298 | 3.8622 | 4.5518 | 4.5791 | 4.6133 |
| (0.167, −0.333, 0.333) | 3.4996 | 3.5465 | 3.9230 | 4.5519 | 4.5909 | 4.7009 |
| (0.083, 0.5, 0.25) | 3.5426 | 3.8104 | 3.8659 | 4.5519 | 4.5835 | 4.6290 |
| (0.167, 0.25, −0.333) | 3.5490 | 3.8188 | 3.8638 | 4.5519 | 4.5818 | 4.6203 |
| (0.333, 0.083, 0.167) | 3.5621 | 3.8333 | 3.8639 | 4.5519 | 4.5753 | 4.6196 |
| (0.333, −0.333, 0.5) | 3.4707 | 3.4898 | 3.9600 | 4.5520 | 4.5925 | 4.6951 |
| (0.5, 0.083, −0.167) | 3.5590 | 3.8293 | 3.8646 | 4.5520 | 4.5791 | 4.6135 |
| (0.333, −0.333, 0) | 3.4819 | 3.5017 | 3.9780 | 4.5521 | 4.5913 | 4.7005 |
| (0.167, −0.333, 0) | 3.5063 | 3.5450 | 3.9401 | 4.5522 | 4.5916 | 4.6989 |
| (0.083, 0.5, 0.167) | 3.5478 | 3.8122 | 3.8643 | 4.5522 | 4.5827 | 4.6322 |
| (0.083, 0.5, 0.333) | 3.5380 | 3.8090 | 3.8683 | 4.5522 | 4.5842 | 4.6256 |
| (0.25, 0.167, 0.167) | 3.5617 | 3.8308 | 3.8638 | 4.5525 | 4.5752 | 4.6247 |
| (0.417, 0.167, −0.25) | 3.5526 | 3.8214 | 3.8689 | 4.5525 | 4.5806 | 4.6114 |
| (0.417, 0.167, −0.167) | 3.5575 | 3.8226 | 3.8661 | 4.5525 | 4.5799 | 4.6123 |
| (0.5, 0.083, 0) | 3.5624 | 3.8296 | 3.8607 | 4.5525 | 4.5792 | 4.6118 |
| (0, 0.417, 0) | 3.5555 | 3.8190 | 3.8628 | 4.5526 | 4.5807 | 4.6382 |
| (0.333, 0.083, −0.25) | 3.5563 | 3.8259 | 3.8627 | 4.5526 | 4.5802 | 4.6116 |
| (0, 0.167, −0.333) | 3.5093 | 3.5480 | 3.9395 | 4.5527 | 4.5902 | 4.6970 |
| (0.5, 0.333, −0.333) | 3.4975 | 3.5355 | 3.9196 | 4.5527 | 4.5888 | 4.7004 |
| (0.333, 0.25, −0.333) | 3.5455 | 3.8126 | 3.8731 | 4.5527 | 4.5817 | 4.6107 |
| (0.5, 0.5, 0.167) | 3.4783 | 3.4935 | 3.9666 | 4.5528 | 4.5920 | 4.6960 |
| (0.083, 0.333, 0.083) | 3.5577 | 3.8236 | 3.8627 | 4.5528 | 4.5789 | 4.6368 |
| (0.333, 0.25, −0.25) | 3.5511 | 3.8140 | 3.8710 | 4.5528 | 4.5805 | 4.6129 |
| (0, 0.167, 0.167) | 3.5099 | 3.5463 | 3.9556 | 4.5529 | 4.5906 | 4.6951 |
| (0.083, 0.5, 0.083) | 3.5522 | 3.8138 | 3.8639 | 4.5529 | 4.5818 | 4.6342 |
| (0.5, 0.083, −0.25) | 3.5542 | 3.8283 | 3.8673 | 4.5529 | 4.5791 | 4.6123 |
| (0, 0.333, 0) | 3.5415 | 3.7556 | 3.8569 | 4.5530 | 4.5864 | 4.6752 |
| (0.167, 0.417, 0.333) | 3.5382 | 3.8065 | 3.8699 | 4.5530 | 4.5841 | 4.6203 |
| (0.333, 0.5, 0.333) | 3.4921 | 3.5404 | 3.9099 | 4.5531 | 4.5920 | 4.6980 |
| (0.5, 0.333, −0.167) | 3.5053 | 3.5356 | 3.9286 | 4.5531 | 4.5877 | 4.7016 |
| (0, 0.417, −0.417) | 3.5373 | 3.8124 | 3.8685 | 4.5531 | 4.5837 | 4.6242 |
| (0.083, 0.5, 0.417) | 3.5353 | 3.8084 | 3.8707 | 4.5531 | 4.5844 | 4.6228 |
| (0.167, 0.417, 0.25) | 3.5428 | 3.8081 | 3.8674 | 4.5531 | 4.5831 | 4.6230 |
| (0.25, 0.167, −0.333) | 3.5523 | 3.8219 | 3.8644 | 4.5531 | 4.5806 | 4.6138 |
| (0.417, 0, −0.167) | 3.5586 | 3.8291 | 3.8611 | 4.5531 | 4.5798 | 4.6101 |
| (0.333, 0.5, 0.5) | 3.4912 | 3.5403 | 3.9081 | 4.5532 | 4.5916 | 4.6974 |
| (0.333, −0.333, −0.333) | 3.4751 | 3.4963 | 3.9649 | 4.5532 | 4.5934 | 4.6913 |

BoltzTraP2 returned 4.0045 eV for the valence band's top and 4.5439 eV for the conduction band's bottom. Their difference is a gap of 0.539 eV, against 0.000 eV in the run that relaxed the cell, which had rVV10 and other settings, and no Hubbard term. The gap is left as it is, with no hybrid's correction.

A series can swing between its points, so 40 further k-points beside the edges were calculated and kept out of the fit:

| k | V1 calculated | V1 fitted | C1 calculated | C1 fitted |
| --- | --- | --- | --- | --- |
| (0.005, −0.012, −0.007) | 4.0044 | 4.0044 | 4.5482 | 4.5482 |
| (−0.026, −0.009, 0.019) | 4.0022 | 4.0022 | 4.5482 | 4.5482 |
| (−0.016, 0.032, −0.047) | 4.0033 | 4.0033 | 4.5483 | 4.5482 |
| (−0.068, 0.059, 0.038) | 4.0024 | 4.0024 | 4.5486 | 4.5485 |
| (0.005, −0.012, 0.159) | 3.9996 | 3.9996 | 4.5496 | 4.5496 |
| (−0.026, −0.009, 0.185) | 3.9954 | 3.9954 | 4.5501 | 4.5500 |
| (−0.016, 0.032, 0.12) | 4.0015 | 4.0015 | 4.5494 | 4.5493 |
| (−0.068, 0.059, 0.205) | 3.9954 | 3.9954 | 4.5512 | 4.5511 |
| (0.005, −0.012, 0.326) | 3.9898 | 3.9898 | 4.5530 | 4.5530 |
| (−0.026, −0.009, 0.352) | 3.9858 | 3.9858 | 4.5536 | 4.5535 |
| (−0.016, 0.032, 0.286) | 3.9922 | 3.9922 | 4.5527 | 4.5527 |
| (−0.068, 0.059, 0.371) | 3.9860 | 3.9860 | 4.5544 | 4.5544 |
| (0.171, 0.322, −0.341) | 3.9138 | 3.9138 | 4.5458 | 4.5458 |
| (0.14, 0.325, −0.315) | 3.9029 | 3.9030 | 4.5473 | 4.5468 |
| (0.15, 0.365, −0.38) | 3.9145 | 3.9144 | 4.5472 | 4.5472 |
| (0.099, 0.392, −0.295) | 3.9119 | 3.9118 | 4.5471 | 4.5471 |
| (0.171, 0.322, −0.174) | 3.9102 | 3.9102 | 4.5459 | 4.5459 |
| (0.14, 0.325, −0.148) | 3.8995 | 3.8995 | 4.5468 | 4.5465 |
| (0.15, 0.365, −0.214) | 3.9112 | 3.9111 | 4.5477 | 4.5477 |
| (0.099, 0.392, −0.129) | 3.9087 | 3.9086 | 4.5479 | 4.5480 |
| (0.171, −0.178, −0.007) | 3.9936 | 3.9936 | 4.5497 | 4.5497 |
| (0.14, −0.175, 0.019) | 3.9931 | 3.9932 | 4.5493 | 4.5493 |
| (0.15, −0.135, −0.047) | 3.9960 | 3.9961 | 4.5496 | 4.5496 |
| (0.099, −0.108, 0.038) | 3.9998 | 3.9999 | 4.5486 | 4.5485 |
| (0.171, −0.178, −0.174) | 3.9889 | 3.9889 | 4.5521 | 4.5521 |
| (0.14, −0.175, −0.148) | 3.9904 | 3.9904 | 4.5516 | 4.5516 |
| (0.15, −0.135, −0.214) | 3.9889 | 3.9889 | 4.5523 | 4.5522 |
| (0.099, −0.108, −0.129) | 3.9974 | 3.9974 | 4.5504 | 4.5503 |
| (0.338, 0.155, −0.007) | 3.9085 | 3.9085 | 4.5452 | 4.5452 |
| (0.307, 0.158, 0.019) | 3.8994 | 3.8995 | 4.5461 | 4.5458 |
| (0.317, 0.199, −0.047) | 3.9082 | 3.9081 | 4.5464 | 4.5465 |
| (0.265, 0.226, 0.038) | 3.9085 | 3.9084 | 4.5462 | 4.5463 |
| (0.338, 0.155, −0.341) | 3.9145 | 3.9145 | 4.5449 | 4.5449 |
| (0.307, 0.158, −0.315) | 3.9040 | 3.9041 | 4.5470 | 4.5465 |
| (0.317, 0.199, −0.38) | 3.9152 | 3.9150 | 4.5448 | 4.5450 |
| (0.265, 0.226, −0.295) | 3.9130 | 3.9129 | 4.5442 | 4.5442 |
| (0.338, 0.155, −0.174) | 3.9105 | 3.9105 | 4.5441 | 4.5441 |
| (0.307, 0.158, −0.148) | 3.9002 | 3.9002 | 4.5451 | 4.5448 |
| (0.317, 0.199, −0.214) | 3.9115 | 3.9113 | 4.5446 | 4.5448 |
| (0.265, 0.226, −0.129) | 3.9093 | 3.9093 | 4.5444 | 4.5445 |

Over all the bands, weighted by how near each level is to its edge, the root mean square miss is 0.2 meV. The series doesn't overshoot the calculated edges.

### Valleys and band edges

A valley is a minimum of a band's distance from the gap. Minima with a barrier of under 15 meV between them count as one valley, which is placed at a point of symmetry if it holds one, and its depth is that of its lowest point. These lie within 0.3 eV of their edge. Copies are those that symmetry makes, less any that are joined in that way, and more copies or bands hold more carriers at the same energy. Each band here holds one electron to a cell, since the two spins are counted apart.

| Carriers | k | Depth (eV) | Copies | Bands |
| --- | --- | --- | --- | --- |
| holes | (0, 0, 0) | 0.000 | 1 | 1 |
| holes | (0.5, 0, 0.5) | 0.087 | 1 | 1 |
| electrons | (0.5, 0, 0) | 0.000 | 1 | 1 |
| electrons | (0.5, 0, 0.5) | 0.024 | 1 | 1 |
| electrons | (0.5, 0, 0) | 0.043 | 1 | 1 |
| electrons | (0, 0.5, 0.5) | 0.249 | 1 | 1 |

The highest valence band is 0.20 eV wide among the calculated points, and the lowest conduction band 0.02 eV.

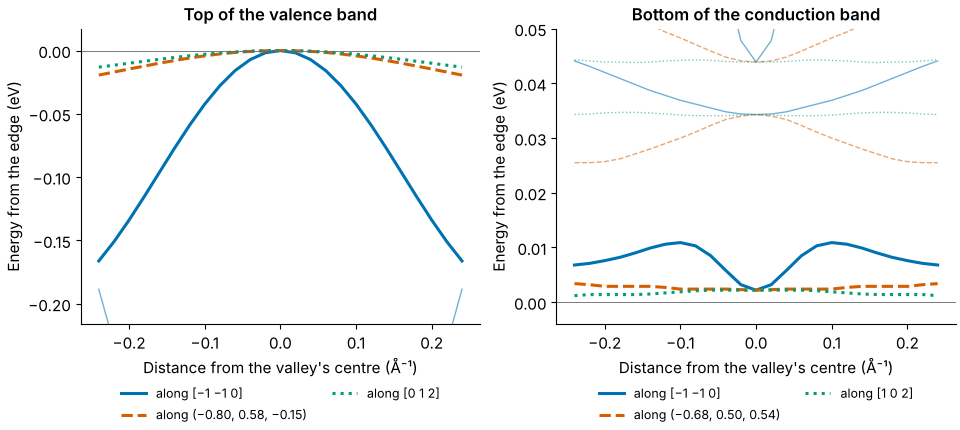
The interpolated bands of Yb2Os3S8O24 (S4) near each edge, in r²SCAN+U, along the three principal axes of that side's conductivity. Thick lines are the band at the edge, and thin ones any of the next three that come into view. The two panels have their own scales.

The band at the holes' edge, in eV from that edge, through k = (0, 0, 0):

| Distance (Å⁻¹) | Along [−1 −1 0] | Along (−0.80, 0.58, −0.15) | Along [0 1 2] |
| --- | --- | --- | --- |
| −0.24 | −0.1662 | −0.0194 | −0.0131 |
| −0.22 | −0.1510 | −0.0170 | −0.0116 |
| −0.20 | −0.1339 | −0.0146 | −0.0100 |
| −0.18 | −0.1154 | −0.0123 | −0.0085 |
| −0.16 | −0.0963 | −0.0100 | −0.0069 |
| −0.14 | −0.0772 | −0.0079 | −0.0055 |
| −0.12 | −0.0590 | −0.0059 | −0.0041 |
| −0.10 | −0.0423 | −0.0042 | −0.0029 |
| −0.08 | −0.0278 | −0.0027 | −0.0019 |
| −0.06 | −0.0159 | −0.0015 | −0.0011 |
| −0.04 | −0.0072 | −0.0007 | −0.0005 |
| −0.02 | −0.0018 | −0.0002 | −0.0001 |
| 0.00 | 0.0000 | 0.0000 | 0.0000 |
| 0.02 | −0.0018 | −0.0002 | −0.0001 |
| 0.04 | −0.0072 | −0.0007 | −0.0005 |
| 0.06 | −0.0159 | −0.0015 | −0.0011 |
| 0.08 | −0.0278 | −0.0027 | −0.0019 |
| 0.10 | −0.0423 | −0.0042 | −0.0029 |
| 0.12 | −0.0590 | −0.0059 | −0.0041 |
| 0.14 | −0.0772 | −0.0079 | −0.0055 |
| 0.16 | −0.0963 | −0.0100 | −0.0069 |
| 0.18 | −0.1154 | −0.0123 | −0.0085 |
| 0.20 | −0.1339 | −0.0146 | −0.0100 |
| 0.22 | −0.1510 | −0.0170 | −0.0116 |
| 0.24 | −0.1662 | −0.0194 | −0.0131 |

Its rise is its mean move away from the gap at ±0.04 Å⁻¹, and a parabola has m/mₑ = 3.81 eV Å² × k² over that rise. These masses are the fitted series' at this one point, and the next section's average over all the warm carriers.

| Along | Rise (meV) | Mass (mₑ) |
| --- | --- | --- |
| [−1 −1 0] | 7.20 | 0.85 |
| (−0.80, 0.58, −0.15) | 0.70 | 8.7 |
| [0 1 2] | 0.50 | 12 |

The band at the electrons' edge, in eV from that edge, through k = (0.5, 0, 0):

| Distance (Å⁻¹) | Along [−1 −1 0] | Along (−0.68, 0.50, 0.54) | Along [1 0 2] |
| --- | --- | --- | --- |
| −0.24 | 0.0068 | 0.0034 | 0.0012 |
| −0.22 | 0.0071 | 0.0032 | 0.0014 |
| −0.20 | 0.0076 | 0.0029 | 0.0014 |
| −0.18 | 0.0082 | 0.0029 | 0.0014 |
| −0.16 | 0.0090 | 0.0029 | 0.0014 |
| −0.14 | 0.0099 | 0.0029 | 0.0015 |
| −0.12 | 0.0106 | 0.0027 | 0.0017 |
| −0.10 | 0.0109 | 0.0024 | 0.0019 |
| −0.08 | 0.0103 | 0.0024 | 0.0021 |
| −0.06 | 0.0085 | 0.0024 | 0.0022 |
| −0.04 | 0.0058 | 0.0024 | 0.0022 |
| −0.02 | 0.0032 | 0.0023 | 0.0022 |
| 0.00 | 0.0022 | 0.0022 | 0.0022 |
| 0.02 | 0.0032 | 0.0023 | 0.0022 |
| 0.04 | 0.0058 | 0.0024 | 0.0022 |
| 0.06 | 0.0085 | 0.0024 | 0.0022 |
| 0.08 | 0.0103 | 0.0024 | 0.0021 |
| 0.10 | 0.0109 | 0.0024 | 0.0019 |
| 0.12 | 0.0106 | 0.0027 | 0.0017 |
| 0.14 | 0.0099 | 0.0029 | 0.0015 |
| 0.16 | 0.0090 | 0.0029 | 0.0014 |
| 0.18 | 0.0082 | 0.0029 | 0.0014 |
| 0.20 | 0.0076 | 0.0029 | 0.0014 |
| 0.22 | 0.0071 | 0.0032 | 0.0014 |
| 0.24 | 0.0068 | 0.0034 | 0.0012 |

Its rises and masses are found in the same way.

| Along | Rise (meV) | Mass (mₑ) |
| --- | --- | --- |
| [−1 −1 0] | 3.60 | 1.7 |
| (−0.68, 0.50, 0.54) | 0.20 | flat |
| [1 0 2] | 0.00 | flat |

### Effective masses

The mass that counts for conduction averages over every valley and band that the carriers occupy. With one time τ between collisions, σ = ne²τ/m, so the calculated σ/τ and n give the tensor 1/m without any knowledge of τ.

For holes at 300 K, BoltzTraP2 returned these densities and conductivities, with σ/τ in 10¹⁶ S/(m s):

| Fermi level into the band (eV) | Holes per cm³ | xx | xy | xz | yy | yz | zz |
| --- | --- | --- | --- | --- | --- | --- | --- |
| −0.250 | 1.16×10¹⁶ | 0.0126 | 0.0162 | −0.0001 | 0.0232 | −0.0002 | 0.0005 |
| −0.230 | 2.51×10¹⁶ | 0.0274 | 0.0351 | −0.0002 | 0.0503 | −0.0005 | 0.0010 |
| −0.210 | 5.44×10¹⁶ | 0.0594 | 0.0761 | −0.0004 | 0.1091 | −0.0011 | 0.0022 |
| −0.190 | 1.18×10¹⁷ | 0.1287 | 0.1649 | −0.0008 | 0.2364 | −0.0023 | 0.0048 |
| −0.170 | 2.55×10¹⁷ | 0.2789 | 0.3573 | −0.0018 | 0.5123 | −0.0050 | 0.0103 |
| −0.150 | 5.53×10¹⁷ | 0.6041 | 0.7741 | −0.0038 | 1.1098 | −0.0108 | 0.0224 |
| −0.130 | 1.20×10¹⁸ | 1.3078 | 1.6760 | −0.0083 | 2.4027 | −0.0234 | 0.0484 |
| −0.110 | 2.59×10¹⁸ | 2.8272 | 3.6236 | −0.0179 | 5.1943 | −0.0503 | 0.1044 |
| −0.090 | 5.58×10¹⁸ | 6.0929 | 7.8116 | −0.0380 | 11.1950 | −0.1074 | 0.2239 |
| −0.070 | 1.20×10¹⁹ | 13.0447 | 16.7359 | −0.0792 | 23.9723 | −0.2256 | 0.4740 |
| −0.050 | 2.53×10¹⁹ | 27.5542 | 35.4009 | −0.1581 | 50.6539 | −0.4577 | 0.9780 |
| −0.030 | 5.21×10¹⁹ | 56.6977 | 73.0429 | −0.2890 | 104.2970 | −0.8676 | 1.9203 |

Between those rows, the 1.0×10¹⁷ holes per cm³ of a net doping of 10¹⁷ have this σ/τ, in the same unit:

```
    0.1122     0.1437    -0.0007
    0.1437     0.2061    -0.0020
   -0.0007    -0.0020     0.0042
```

Dividing by ne²/mₑ = 0.2896, also in that unit, gives 1/m in 1/mₑ:

```
    0.387     0.496    -0.002
    0.496     0.712    -0.007
   -0.002    -0.007     0.014
```

Its principal masses are 0.93 along [1 1 0], over 30 along (0.80, −0.58, 0.15) and over 30 along [0 1 2]. The conductivity mass of grains side by side is their harmonic mean, 2.69 mₑ. The Fermi level lies 0.194 eV from the edge, inside the gap, where one parabolic band of free electrons would hold 1.41×10¹⁶ per cm³. The density-of-states mass is therefore (1.03×10¹⁷/1.41×10¹⁶)^(2/3) = 3.77 mₑ.

With four different tenths of the k-points left out of the fit, though never the two at the edges, the conductivity mass is 2.695, 2.692, 2.697 and 2.695. Its largest change, 0.0026 mₑ, is taken as the error from the sampling.

For electrons at 300 K, BoltzTraP2 returned these densities and conductivities, with σ/τ in 10¹⁶ S/(m s):

| Fermi level into the band (eV) | Electrons per cm³ | xx | xy | xz | yy | yz | zz |
| --- | --- | --- | --- | --- | --- | --- | --- |
| −0.309 | 1.13×10¹⁶ | 0.0008 | 0.0009 | 0.0000 | 0.0013 | 0.0000 | 0.0000 |
| −0.289 | 2.45×10¹⁶ | 0.0016 | 0.0020 | 0.0000 | 0.0029 | 0.0000 | 0.0001 |
| −0.269 | 5.31×10¹⁶ | 0.0036 | 0.0044 | 0.0000 | 0.0063 | 0.0001 | 0.0002 |
| −0.249 | 1.15×10¹⁷ | 0.0077 | 0.0096 | −0.0001 | 0.0136 | 0.0002 | 0.0005 |
| −0.229 | 2.50×10¹⁷ | 0.0168 | 0.0208 | −0.0001 | 0.0295 | 0.0004 | 0.0011 |
| −0.209 | 5.41×10¹⁷ | 0.0364 | 0.0450 | −0.0003 | 0.0640 | 0.0009 | 0.0024 |
| −0.189 | 1.17×10¹⁸ | 0.0788 | 0.0975 | −0.0007 | 0.1386 | 0.0021 | 0.0051 |
| −0.169 | 2.54×10¹⁸ | 0.1708 | 0.2113 | −0.0014 | 0.3003 | 0.0044 | 0.0110 |
| −0.149 | 5.50×10¹⁸ | 0.3698 | 0.4576 | −0.0031 | 0.6503 | 0.0096 | 0.0239 |
| −0.129 | 1.19×10¹⁹ | 0.7996 | 0.9897 | −0.0066 | 1.4063 | 0.0208 | 0.0515 |
| −0.109 | 2.57×10¹⁹ | 1.7248 | 2.1351 | −0.0143 | 3.0333 | 0.0446 | 0.1108 |
| −0.089 | 5.51×10¹⁹ | 3.6995 | 4.5812 | −0.0302 | 6.5055 | 0.0950 | 0.2358 |

Between those rows, the 1.0×10¹⁷ electrons per cm³ of a net doping of 10¹⁷ have this σ/τ, in the same unit:

```
    0.006909     0.008550    -0.000058
    0.008550     0.012151     0.000180
   -0.000058     0.000180     0.000447
```

Dividing by ne²/mₑ = 0.2896, also in that unit, gives 1/m in 1/mₑ:

```
    0.02386     0.02952    -0.00020
    0.02952     0.04196     0.00062
   -0.00020     0.00062     0.00154
```

Its principal masses are 16 along [1 1 0], over 30 along (0.68, −0.50, −0.54) and over 30 along [1 0 2]. The conductivity mass of grains side by side is their harmonic mean, 44.5 mₑ, which says only that the band is flat and its carriers are localised. The Fermi level lies 0.252 eV from the edge, inside the gap, where one parabolic band of free electrons would hold 1.44×10¹⁵ per cm³. The density-of-states mass is therefore (1.03×10¹⁷/1.44×10¹⁵)^(2/3) = 17.2 mₑ.

With four different tenths of the k-points left out of the fit, though never the two at the edges, the conductivity mass is 44.64, 45.05, 44.95 and 43.90. Its largest change, 0.63 mₑ, is taken as the error from the sampling. BoltzTraP2's four fits and sums, for both carriers, took 10 s on 4 CPUs (AMD EPYC).

Hotter carriers reach further from the edge, where a band is no longer a parabola and other valleys begin:

| Carriers | T (K) | Lightest | Middle | Heaviest | Conductivity mass | Density-of-states mass |
| --- | --- | --- | --- | --- | --- | --- |
| holes | 300 | 0.933 | over 30 | over 30 | 2.69 | 3.77 |
| holes | 600 | 0.939 | over 30 | over 30 | 2.77 | 3.49 |
| holes | 900 | 1.01 | over 30 | over 30 | 3.01 | 3.17 |
| electrons | 300 | 15.7 | over 30 | over 30 | over 30 | 17.2 |
| electrons | 600 | 13.7 | over 30 | over 30 | over 30 | 11.4 |
| electrons | 900 | 13.9 | over 30 | over 30 | over 30 | 8.65 |

### The undoped crystal

A band holds carriers as N = 2(m kT/2πħ²)^(3/2) levels at its edge would, with m the density-of-states mass above. Heat then excites nᵢ = √(N_c N_v) exp(−E_g/2kT) of each kind. The gap is 0.539 eV, as these bands have it, and is kept at its value for atoms at rest.

| T (K) | N_c (per cm³) | N_v (per cm³) | E_g/2kT | nᵢ (per cm³) | Fermi level above the valence top (eV) |
| --- | --- | --- | --- | --- | --- |
| 300 | 1.79×10²¹ | 1.83×10²⁰ | 10.43 | 1.68×10¹⁶ | 0.240 |
| 600 | 2.71×10²¹ | 4.62×10²⁰ | 5.22 | 6.08×10¹⁸ | 0.224 |
| 900 | 3.32×10²¹ | 7.36×10²⁰ | 3.48 | 4.83×10¹⁹ | 0.211 |

### Limits

A mass's error bar is its largest change when a tenth of the k-points is left out of the fit. That covers the sampling alone, and not the functional or the model. Along (0.80, −0.58, 0.15) and [0 1 2] the holes' mass is over 3, so their motion that way would be by hopping, and band transport's values along it aren't to be believed. Spin–orbit coupling is left out, though it's strong in the open f shell of Yb. So the moments are of spin alone, and wherever f states carry the current these values may be off by far more than their error bars. Any open shell's filling is the one in which the run settled, and wasn't compared with others. No Boltzmann mobility is given. Moments that heat has disordered would scatter the carriers and change their bands, which this calculation leaves out. Whether the crystal can be doped is a question for its defects.
